# Simulated properties of TlPPo3, polymorph S1

The nominal charges in TlPPo3 are Tl +1, P +5 and Po -2. A structure search gave the polymorphs and their orderings their names. PET-MAD and PET-OMat are open learned potentials, and are named wherever they're used. These logs supplement a report on the compound, whose other calculations supply the inputs that aren't derived here.

S1, an ordered state, as partly relaxed in r²SCAN+rVV10 with no U, in fractional coordinates:
P1; a 6.474, b 13.478, c 16.572, α 93.3, β 98.7, γ 102.0
Tl 0.526 0.563 0.853
Tl 0.168 0.034 0.938
Tl 0.483 0.147 0.636
Tl 0.275 0.105 0.161
Tl 0.536 0.630 0.639
Tl 0.460 0.585 0.257
Tl 0.589 0.070 0.828
Tl 0.789 0.083 0.267
Po 0.172 0.323 0.453
Po 0.777 0.579 0.453
Po 0.653 0.338 0.254
Po 0.856 0.808 0.840
Po 0.729 0.411 0.673
Po 0.759 0.568 0.057
Po 0.886 0.819 0.438
Po 0.554 0.068 0.447
Po 0.782 0.828 0.243
Po 0.756 0.345 0.849
Po 0.864 0.885 0.660
Po 0.037 0.100 0.740
Po 0.688 0.334 0.454
Po 0.268 0.574 0.449
Po 0.137 0.323 0.252
Po 0.359 0.812 0.840
Po 0.213 0.397 0.671
Po 0.251 0.570 0.041
Po 0.392 0.835 0.436
Po 0.072 0.091 0.464
Po 0.280 0.830 0.237
Po 0.242 0.323 0.852
Po 0.356 0.868 0.656
Po 0.750 0.071 0.044
P 0.620 0.358 0.084
P 0.881 0.773 0.012
P 0.691 0.861 0.072
P 0.809 0.277 0.018
P 0.121 0.361 0.080
P 0.379 0.774 0.011
P 0.192 0.864 0.070
P 0.308 0.268 0.026
Tl has 5 to 8 Po at 3.32–4.11 Å (uncounted ones from 4.00); P has 1 or 2 Po at 2.80–3.02 Å; P–P contacts of 2.17–2.18 Å; Po–Po contacts of 3.03–3.23 Å.
By those neighbours, the Tl polyhedra share corners, edges and faces with one another and form a three-dimensional network; the P polyhedra share corners with one another and form isolated groups. All the bonds between cations and anions together form isolated groups and a three-dimensional network.

A calculation below may use another cell or other axes, or relax the structure again.

## Charges and bonding of TlPPo3 in polymorph S1

It is one ordered structure, in space group P1.

Bader's analysis divides space at the surfaces across which the electron density has no gradient, so that each nucleus has a basin. The basins were found in the density of all electrons, rebuilt from the projector-augmented waves, with the weights of Yu and Trinkle in critic2. The smooth valence density was then added up in them, since a grid can't resolve the cusps at the nuclei.

The cell has 40 atoms, and these vectors in Å, which fix the axes x, y and z and all fractional coordinates: a₁ = (6.4740, 0.0190, -0.0131); a₂ = (-2.8476, 13.1741, 0.0513); a₃ = (-2.4830, -1.5664, 16.3099). The density is that of r²SCAN+rVV10 in VASP at 600 eV, on a 6×3×2 mesh of k-points, and is tabulated on a grid of 96×200×240 points.

```
       N       E                     dE             d eps       ncg     rms          rms(c)
DAV:   1    -0.190413144496E+04   -0.19041E+04   -0.94440E+00 17712   0.190E+01    0.250E+00
DAV:   2    -0.190392685558E+04    0.20459E+00   -0.29250E+00 20624   0.108E+01    0.205E+00
DAV:   3    -0.190390930050E+04    0.17555E-01   -0.59238E-01 20632   0.529E+00    0.193E+00
DAV:   4    -0.190392256145E+04   -0.13261E-01   -0.17545E-01 20424   0.202E+00    0.152E+00
DAV:   5    -0.190392949616E+04   -0.69347E-02   -0.44779E-02 21328   0.144E+00    0.421E-01
DAV:   6    -0.190392827060E+04    0.12256E-02   -0.17354E-02 20880   0.902E-01    0.131E-01
DAV:   7    -0.190392822862E+04    0.41986E-04   -0.49817E-03 19816   0.575E-01    0.900E-02
DAV:   8    -0.190392825140E+04   -0.22784E-04   -0.15074E-03 20144   0.257E-01    0.576E-02
DAV:   9    -0.190392825788E+04   -0.64796E-05   -0.32097E-04 18400   0.141E-01    0.231E-02
DAV:  10    -0.190392826298E+04   -0.51055E-05   -0.64809E-05 13388   0.497E-02
   1 F= -.19039283E+04 E0= -.19038872E+04  d E =-.820810E-01
```

This is critic2's table, with the atoms in order of atomic number. Volumes are in bohr³, each of 0.14818 Å³. The last column has the valence electrons in each basin, and the columns cp, ncp and mult, which label the sites, aren't used. Nor are Pop and Lap, the sums of the whole density and its Laplacian, which the cusps spoil.

```
* Integrated atomic properties
# Integrable properties 1 to 4
# Id   cp   ncp   Name  Z   mult     Volume            Pop             Lap          electrons
  1    1    1      P    15  --   1.43980378E+02  1.49917897E+01 -6.48981214E-01  5.21704402E+00
  2    2    2      P    15  --   1.44291559E+02  1.51295085E+01 -1.26499229E+00  5.22051753E+00
  3    3    3      P    15  --   1.44413411E+02  1.51917584E+01  6.29778706E-01  5.20029684E+00
  4    4    4      P    15  --   1.46554514E+02  1.48480769E+01  1.37464309E-01  5.20131482E+00
  5    5    5      P    15  --   1.45026400E+02  1.49139449E+01  3.71009988E-02  5.21547921E+00
  6    6    6      P    15  --   1.43959817E+02  1.49402926E+01  4.68695223E+00  5.21623231E+00
  7    7    7      P    15  --   1.47917202E+02  1.50447990E+01 -4.41507449E+00  5.19986835E+00
  8    8    8      P    15  --   1.51787246E+02  1.48248610E+01  1.81359096E+00  5.21725330E+00
  9    9    9      Tl   81  --   2.33144185E+02  7.43430668E+01  1.96011394E+00  1.45949169E+01
  10   10   10     Tl   81  --   2.03861092E+02  8.25347098E+01  5.99419507E-01  1.46075069E+01
  11   11   11     Tl   81  --   2.21489088E+02  7.38207185E+01  1.27536798E-01  1.46003637E+01
  12   12   12     Tl   81  --   2.22343842E+02  7.47611137E+01 -2.04880084E+00  1.45704440E+01
  13   13   13     Tl   81  --   2.43295936E+02  7.46531378E+01  3.25920148E-01  1.46363242E+01
  14   14   14     Tl   81  --   2.40600810E+02  8.54530562E+01 -1.42252947E+01  1.45657751E+01
  15   15   15     Tl   81  --   2.09908972E+02  7.62041084E+01 -6.22970475E-01  1.46336700E+01
  16   16   16     Tl   81  --   2.21060495E+02  7.63301323E+01 -6.49552120E-01  1.46304068E+01
  17   17   17     Po   84  --   2.40142686E+02  7.79193444E+01  2.90013708E+00  1.79388821E+01
  18   18   18     Po   84  --   2.86313724E+02  7.91615966E+01  1.10824189E+01  1.80643041E+01
  19   19   19     Po   84  --   2.64494822E+02  8.10230592E+01  1.09929884E+01  1.79850856E+01
  20   20   20     Po   84  --   2.58438042E+02  7.70128717E+01 -4.76372124E-01  1.79883748E+01
  21   21   21     Po   84  --   2.95164873E+02  8.18178283E+01 -3.54151567E+00  1.81730101E+01
  22   22   22     Po   84  --   2.68034275E+02  7.95899980E+01  2.17492113E+01  1.78855860E+01
  23   23   23     Po   84  --   2.57291090E+02  9.45672616E+01 -1.14678796E+01  1.80960373E+01
  24   24   24     Po   84  --   2.76207724E+02  7.90387047E+01  6.34647728E-01  1.81329826E+01
  25   25   25     Po   84  --   2.57077477E+02  7.94331245E+01  9.10136285E+01  1.79767333E+01
  26   26   26     Po   84  --   2.60635674E+02  8.03327547E+01  1.66917488E+00  1.79958168E+01
  27   27   27     Po   84  --   2.59068396E+02  8.15516178E+01 -2.10000357E+00  1.80384919E+01
  28   28   28     Po   84  --   2.81074811E+02  7.81092183E+01  9.59026636E-01  1.82336161E+01
  29   29   29     Po   84  --   2.58829634E+02  9.09171128E+01 -7.55479964E+00  1.81354325E+01
  30   30   30     Po   84  --   2.88193182E+02  9.01071965E+01 -1.01097935E+01  1.82547998E+01
  31   31   31     Po   84  --   2.57258728E+02  7.80581089E+01  4.05751929E+00  1.80147318E+01
  32   32   32     Po   84  --   2.72235990E+02  7.68415256E+01 -2.33138681E+00  1.80013314E+01
  33   33   33     Po   84  --   2.91129128E+02  7.94592733E+01  2.69448493E+00  1.81943003E+01
  34   34   34     Po   84  --   2.63007009E+02  1.12148868E+02 -2.35518615E+01  1.78900105E+01
  35   35   35     Po   84  --   2.45191106E+02  8.03105295E+01 -2.36107132E+00  1.79961583E+01
  36   36   36     Po   84  --   2.80241719E+02  8.18359376E+01 -9.32645511E-01  1.81752716E+01
  37   37   37     Po   84  --   2.76474366E+02  1.96023353E+02 -7.27505679E+01  1.79958471E+01
  38   38   38     Po   84  --   2.40956682E+02  7.76291998E+01 -4.95861795E-01  1.79383388E+01
  39   39   39     Po   84  --   2.88871860E+02  7.77403207E+01  5.26791603E+00  1.82623178E+01
  40   40   40     Po   84  --   2.63517616E+02  8.40750524E+01 -1.78960627E+00  1.81051272E+01
------------------------------------------------------------------------------------------------
  Sum                            9.39348556E+03  2.83268893E+03  6.37361275E-11  5.92000002E+02
```

critic2 took 16.5 s, reading the grids included, with 16 threads (AMD EPYC).

The basins hold 592.000 of the cell's 592 valence electrons, and fill 1391.97 of its 1391.97 Å³. An atom's charge is the valence count that the calculation gives it, less the electrons N in its basin. Its radius is that of a sphere of the basin's volume.

| Site | Atoms | Fractional position | Valence | N | Charge (e) | Volume (Å³) | Radius (Å) |
| --- | --- | --- | --- | --- | --- | --- | --- |
| Tl1 | 1 | 0.526 0.563 0.853 | 15 | 14.595 | +0.405 | 34.55 | 2.02 |
| Tl2 | 1 | 0.168 0.034 0.938 | 15 | 14.607 | +0.393 | 30.21 | 1.93 |
| Tl3 | 1 | 0.483 0.147 0.636 | 15 | 14.600 | +0.400 | 32.82 | 1.99 |
| Tl4 | 1 | 0.275 0.105 0.161 | 15 | 14.570 | +0.430 | 32.95 | 1.99 |
| Tl5 | 1 | 0.536 0.630 0.639 | 15 | 14.636 | +0.364 | 36.05 | 2.05 |
| Tl6 | 1 | 0.460 0.585 0.257 | 15 | 14.566 | +0.434 | 35.65 | 2.04 |
| Tl7 | 1 | 0.589 0.070 0.828 | 15 | 14.634 | +0.366 | 31.11 | 1.95 |
| Tl8 | 1 | 0.789 0.083 0.267 | 15 | 14.630 | +0.370 | 32.76 | 1.98 |
| Po1 | 1 | 0.172 0.323 0.453 | 18 | 17.939 | +0.061 | 35.59 | 2.04 |
| Po2 | 1 | 0.777 0.579 0.453 | 18 | 18.064 | -0.064 | 42.43 | 2.16 |
| Po3 | 1 | 0.653 0.338 0.254 | 18 | 17.985 | +0.015 | 39.19 | 2.11 |
| Po4 | 1 | 0.856 0.808 0.840 | 18 | 17.988 | +0.012 | 38.30 | 2.09 |
| Po5 | 1 | 0.729 0.411 0.673 | 18 | 18.173 | -0.173 | 43.74 | 2.19 |
| Po6 | 1 | 0.759 0.568 0.057 | 18 | 17.886 | +0.114 | 39.72 | 2.12 |
| Po7 | 1 | 0.886 0.819 0.438 | 18 | 18.096 | -0.096 | 38.13 | 2.09 |
| Po8 | 1 | 0.554 0.068 0.447 | 18 | 18.133 | -0.133 | 40.93 | 2.14 |
| Po9 | 1 | 0.782 0.828 0.243 | 18 | 17.977 | +0.023 | 38.09 | 2.09 |
| Po10 | 1 | 0.756 0.345 0.849 | 18 | 17.996 | +0.004 | 38.62 | 2.10 |
| Po11 | 1 | 0.864 0.885 0.660 | 18 | 18.038 | -0.038 | 38.39 | 2.09 |
| Po12 | 1 | 0.037 0.100 0.740 | 18 | 18.234 | -0.234 | 41.65 | 2.15 |
| Po13 | 1 | 0.688 0.334 0.454 | 18 | 18.135 | -0.135 | 38.35 | 2.09 |
| Po14 | 1 | 0.268 0.575 0.449 | 18 | 18.255 | -0.255 | 42.71 | 2.17 |
| Po15 | 1 | 0.137 0.323 0.252 | 18 | 18.015 | -0.015 | 38.12 | 2.09 |
| Po16 | 1 | 0.359 0.812 0.840 | 18 | 18.001 | -0.001 | 40.34 | 2.13 |
| Po17 | 1 | 0.213 0.397 0.671 | 18 | 18.194 | -0.194 | 43.14 | 2.18 |
| Po18 | 1 | 0.251 0.570 0.041 | 18 | 17.890 | +0.110 | 38.97 | 2.10 |
| Po19 | 1 | 0.392 0.835 0.436 | 18 | 17.996 | +0.004 | 36.33 | 2.05 |
| Po20 | 1 | 0.072 0.091 0.464 | 18 | 18.175 | -0.175 | 41.53 | 2.15 |
| Po21 | 1 | 0.280 0.830 0.237 | 18 | 17.996 | +0.004 | 40.97 | 2.14 |
| Po22 | 1 | 0.242 0.323 0.852 | 18 | 17.938 | +0.062 | 35.71 | 2.04 |
| Po23 | 1 | 0.356 0.868 0.656 | 18 | 18.262 | -0.262 | 42.81 | 2.17 |
| Po24 | 1 | 0.750 0.071 0.044 | 18 | 18.105 | -0.105 | 39.05 | 2.10 |
| P1 | 1 | 0.620 0.358 0.084 | 5 | 5.217 | -0.217 | 21.34 | 1.72 |
| P2 | 1 | 0.881 0.773 0.012 | 5 | 5.221 | -0.221 | 21.38 | 1.72 |
| P3 | 1 | 0.691 0.861 0.072 | 5 | 5.200 | -0.200 | 21.40 | 1.72 |
| P4 | 1 | 0.809 0.277 0.018 | 5 | 5.201 | -0.201 | 21.72 | 1.73 |
| P5 | 1 | 0.121 0.361 0.080 | 5 | 5.215 | -0.215 | 21.49 | 1.72 |
| P6 | 1 | 0.379 0.774 0.011 | 5 | 5.216 | -0.216 | 21.33 | 1.72 |
| P7 | 1 | 0.192 0.864 0.070 | 5 | 5.200 | -0.200 | 21.92 | 1.74 |
| P8 | 1 | 0.308 0.268 0.026 | 5 | 5.217 | -0.217 | 22.49 | 1.75 |

For an error bar the charges were found again in r²SCAN with lighter settings: 500 eV, a 4×2×2 mesh, a grid of 80×160×200 points and no rVV10.

```
* Integrated atomic properties
# Integrable properties 1 to 4
# Id   cp   ncp   Name  Z   mult     Volume            Pop             Lap          electrons
  1    1    1      P    15  --   1.44169336E+02  1.47014041E+01  1.09676333E-01  5.22438851E+00
  2    2    2      P    15  --   1.44355376E+02  1.46037925E+01  1.98158355E+00  5.22320101E+00
  3    3    3      P    15  --   1.44306103E+02  1.47744498E+01 -1.43086554E+00  5.19746523E+00
  4    4    4      P    15  --   1.46424641E+02  1.45583013E+01 -1.22192040E+00  5.19742819E+00
  5    5    5      P    15  --   1.44935505E+02  1.57741345E+01  1.21139603E-01  5.21213378E+00
  6    6    6      P    15  --   1.44058254E+02  1.55417598E+01  3.80849273E+00  5.22155041E+00
  7    7    7      P    15  --   1.47786758E+02  1.55447026E+01  2.53536668E-01  5.19307561E+00
  8    8    8      P    15  --   1.51673464E+02  1.49784016E+01 -2.78421138E+00  5.21451554E+00
  9    9    9      Tl   81  --   2.32324679E+02  7.56304018E+01 -5.98711996E+00  1.45872435E+01
  10   10   10     Tl   81  --   2.03776485E+02  7.34593073E+01  2.49680027E+00  1.46036876E+01
  11   11   11     Tl   81  --   2.21250024E+02  7.37725729E+01 -8.67969870E+00  1.45952847E+01
  12   12   12     Tl   81  --   2.22116069E+02  8.39976396E+01  2.33287457E-01  1.45656213E+01
  13   13   13     Tl   81  --   2.42623779E+02  9.10356384E+01  6.41355122E+00  1.46316226E+01
  14   14   14     Tl   81  --   2.40131135E+02  7.39254877E+01 -1.64891021E+00  1.45598983E+01
  15   15   15     Tl   81  --   2.09786946E+02  7.53592575E+01 -1.90211669E+01  1.46299932E+01
  16   16   16     Tl   81  --   2.20935828E+02  7.52606525E+01  1.95483618E+00  1.46281055E+01
  17   17   17     Po   84  --   2.39284766E+02  7.81814819E+01  2.27341985E-01  1.79128367E+01
  18   18   18     Po   84  --   2.85374462E+02  7.69663192E+01 -3.13596022E+00  1.80537689E+01
  19   19   19     Po   84  --   2.64579007E+02  8.76823322E+01 -6.51822932E+00  1.79855996E+01
  20   20   20     Po   84  --   2.58445687E+02  7.73090446E+01  1.14293351E+01  1.79833744E+01
  21   21   21     Po   84  --   2.95718122E+02  7.69969697E+01 -2.13777306E+00  1.81846140E+01
  22   22   22     Po   84  --   2.68413086E+02  7.86506723E+01  1.12114826E+01  1.78993392E+01
  23   23   23     Po   84  --   2.57370811E+02  8.37111276E+01 -6.49852530E+00  1.80891636E+01
  24   24   24     Po   84  --   2.76101871E+02  7.77535939E+01  2.78023927E-02  1.81378292E+01
  25   25   25     Po   84  --   2.57229488E+02  7.69914643E+01 -1.55687509E+00  1.79793280E+01
  26   26   26     Po   84  --   2.60754187E+02  7.69443008E+01  1.90525440E+00  1.79901703E+01
  27   27   27     Po   84  --   2.59409195E+02  7.82010875E+01 -1.60336078E+00  1.80448646E+01
  28   28   28     Po   84  --   2.81079751E+02  3.37781492E+02  1.15902247E+01  1.82372533E+01
  29   29   29     Po   84  --   2.59162938E+02  8.07864187E+01 -2.32858279E+00  1.81331164E+01
  30   30   30     Po   84  --   2.89205607E+02  7.97634956E+01  3.80928635E+00  1.82859477E+01
  31   31   31     Po   84  --   2.57501078E+02  7.75831066E+01  6.15546294E+00  1.80171993E+01
  32   32   32     Po   84  --   2.72253788E+02  9.38971688E+01 -8.47279575E+00  1.79972430E+01
  33   33   33     Po   84  --   2.91548534E+02  7.98647879E+01 -5.21146838E-01  1.82002251E+01
  34   34   34     Po   84  --   2.63406436E+02  9.21445644E+01 -1.16246255E+01  1.79042856E+01
  35   35   35     Po   84  --   2.44686008E+02  7.69313628E+01  6.55311405E+00  1.79761628E+01
  36   36   36     Po   84  --   2.80434215E+02  7.77729442E+01  1.42526196E+01  1.81862925E+01
  37   37   37     Po   84  --   2.76767121E+02  7.67711102E+01  9.88461206E-01  1.79988907E+01
  38   38   38     Po   84  --   2.41046662E+02  7.71125366E+01 -4.01518149E+00  1.79349843E+01
  39   39   39     Po   84  --   2.89359638E+02  7.83476747E+01 -4.36106359E+00  1.82730117E+01
  40   40   40     Po   84  --   2.63698720E+02  8.53094862E+01  8.02472341E+00  1.81092835E+01
------------------------------------------------------------------------------------------------
  Sum                            9.39348556E+03  2.92637245E+03 -1.77383441E-10  5.91999999E+02
```

critic2 took 8.3 s, reading the grids included, with 16 threads (AMD EPYC).

The error bar is the size of the change in each element's mean. It covers the settings, but neither the functional nor the choice of how to divide space.

| Element | First run (e) | Lighter settings (e) | ± |
| --- | --- | --- | --- |
| Tl | +0.395 | +0.400 | 0.005 |
| Po | -0.061 | -0.063 | 0.002 |
| P | -0.211 | -0.210 | 0.001 |

Hirshfeld's rule divides space otherwise. It shares the density at each point among the atoms in proportion to their free, neutral densities, and usually gives smaller charges. Here it was applied to the smooth valence density of the first run.

```
* Integrated atomic properties
# Integrable properties 1 to 4
# Id   cp   ncp   Name  Z   mult     Volume            Pop             Lap          electrons
  1    1    1      P    15  --   1.37519922E+02  1.48133660E+01 -5.21280206E-02  5.04040784E+00
  2    2    2      P    15  --   1.37353588E+02  1.49565805E+01 -7.05465342E-02  5.04923297E+00
  3    3    3      P    15  --   1.36973305E+02  1.50310096E+01 -7.08305018E-02  5.04134909E+00
  4    4    4      P    15  --   1.38581559E+02  1.46958014E+01 -7.69449797E-02  5.05072481E+00
  5    5    5      P    15  --   1.38120496E+02  1.47447230E+01 -6.91005546E-02  5.04787025E+00
  6    6    6      P    15  --   1.37188800E+02  1.47670119E+01 -5.36098287E-02  5.04475338E+00
  7    7    7      P    15  --   1.40452019E+02  1.49219348E+01 -7.42079685E-02  5.07790518E+00
  8    8    8      P    15  --   1.42408647E+02  1.46985419E+01 -1.01686664E-01  5.09139187E+00
  9    9    9      Tl   81  --   2.73308724E+02  7.46366107E+01  2.78805850E-01  1.48896856E+01
  10   10   10     Tl   81  --   2.27235452E+02  8.28256138E+01  2.52967918E-01  1.48990731E+01
  11   11   11     Tl   81  --   2.53593108E+02  7.41208201E+01  2.99374392E-01  1.49015169E+01
  12   12   12     Tl   81  --   2.49015779E+02  7.50531249E+01  2.86898326E-01  1.48625674E+01
  13   13   13     Tl   81  --   2.84245572E+02  7.49289214E+01  2.52294811E-01  1.49136350E+01
  14   14   14     Tl   81  --   2.84078122E+02  8.57752565E+01  3.44709232E-01  1.48886128E+01
  15   15   15     Tl   81  --   2.33823643E+02  7.64783297E+01  2.61210910E-01  1.49088022E+01
  16   16   16     Tl   81  --   2.50083277E+02  7.66132759E+01  2.69365635E-01  1.49146021E+01
  17   17   17     Po   84  --   2.43101385E+02  7.79303811E+01 -1.04836555E-02  1.79501054E+01
  18   18   18     Po   84  --   2.74913749E+02  7.91239950E+01 -4.77411316E-02  1.80264455E+01
  19   19   19     Po   84  --   2.58353801E+02  8.10361407E+01 -5.46576344E-02  1.79971298E+01
  20   20   20     Po   84  --   2.52759798E+02  7.70161693E+01 -4.47760623E-02  1.79904523E+01
  21   21   21     Po   84  --   2.77675962E+02  8.16907321E+01 -1.02474243E-01  1.80453233E+01
  22   22   22     Po   84  --   2.64212901E+02  7.96704557E+01 -2.45876776E-02  1.79642862E+01
  23   23   23     Po   84  --   2.52656067E+02  9.44809272E+01 -8.62230945E-02  1.80098493E+01
  24   24   24     Po   84  --   2.63626175E+02  7.89477109E+01 -6.77825692E-02  1.80412157E+01
  25   25   25     Po   84  --   2.53862660E+02  7.94516217E+01 -2.72010827E-02  1.79938544E+01
  26   26   26     Po   84  --   2.54912796E+02  8.03387157E+01 -3.54138687E-02  1.80009143E+01
  27   27   27     Po   84  --   2.56673924E+02  8.14758053E+01 -6.82173374E-02  1.79626620E+01
  28   28   28     Po   84  --   2.65793450E+02  7.79774990E+01 -1.01004171E-01  1.81006906E+01
  29   29   29     Po   84  --   2.50735250E+02  9.08097655E+01 -1.10548242E-01  1.80282375E+01
  30   30   30     Po   84  --   2.70894943E+02  8.99495047E+01 -1.21082633E-01  1.80961717E+01
  31   31   31     Po   84  --   2.51974801E+02  7.80451779E+01 -5.02189930E-02  1.80006305E+01
  32   32   32     Po   84  --   2.60906651E+02  7.68397186E+01 -5.69000859E-02  1.79985114E+01
  33   33   33     Po   84  --   2.75113230E+02  7.93259308E+01 -1.22139845E-01  1.80605888E+01
  34   34   34     Po   84  --   2.59796027E+02  1.12227872E+02 -3.42801065E-02  1.79672687E+01
  35   35   35     Po   84  --   2.45805893E+02  8.02864083E+01 -3.78720796E-02  1.79722118E+01
  36   36   36     Po   84  --   2.67183955E+02  8.17207575E+01 -9.62934909E-02  1.80594573E+01
  37   37   37     Po   84  --   2.67018771E+02  1.96042163E+02 -5.61366905E-02  1.80138534E+01
  38   38   38     Po   84  --   2.40914360E+02  7.76393613E+01 -1.85325787E-02  1.79475746E+01
  39   39   39     Po   84  --   2.69795221E+02  7.75765162E+01 -1.50519942E-01  1.80982059E+01
  40   40   40     Po   84  --   2.50821776E+02  8.40246812E+01 -1.51484830E-01  1.80522309E+01
------------------------------------------------------------------------------------------------
  Sum                            9.39348556E+03  2.83268893E+03 -2.30262231E-08  5.92000002E+02
```

critic2 took 24.0 s, reading the grids included, with 16 threads (AMD EPYC).

| Element | Valence | Mean N | Hirshfeld charge (e) | Bader charge (e) |
| --- | --- | --- | --- | --- |
| Tl | 15 | 14.897 | +0.103 | +0.395 |
| Po | 18 | 18.016 | -0.016 | -0.061 |
| P | 5 | 5.055 | -0.055 | -0.211 |

The nominal charges are oxidation states that were assumed with the composition, and not calculated, so they need not be this structure's. Against them the mean Bader charges are Tl +0.40 for +1 (40%), Po -0.06 for -2 (3%) and P -0.21 for +5 (the opposite sign).

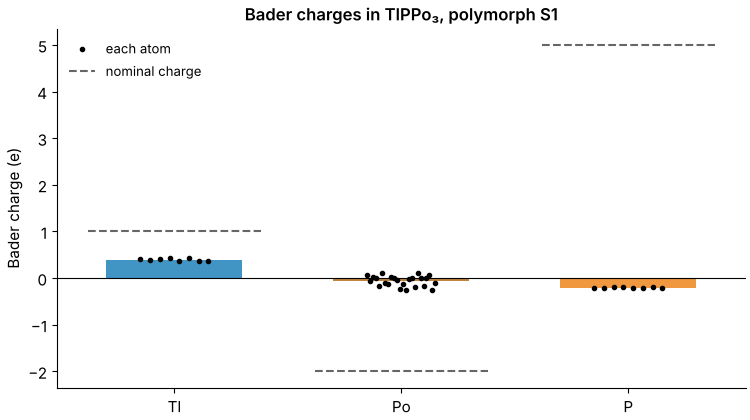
The Bader charge of each atom (dots) and each element's mean (bars), with the assumed nominal charges (dashed).

Neighbours are pairs with no third atom in the sphere that they span, and within 1.2 times either atom's nearest distance, with each distance scaled by the two covalent radii. A contact with under a fifth of the density of the densest one between the same elements is left out, as is one whose line dips twice. Along each pair's straight line the density of all electrons was interpolated, and its least value found. That lies close to the bond critical point of an unbent bond. It is low where closed shells touch, and higher where electrons are shared. Its place divides the distance into two radii.

| Pair | Distance (Å) | In the cell | Least density (e/Å³) | First radius (Å) | Second radius (Å) |
| --- | --- | --- | --- | --- | --- |
| P5–P8 | 2.167 | 1 | 0.828 | 1.11 | 1.06 |
| P1–P4 | 2.170 | 1 | 0.827 | 1.08 | 1.08 |
| P2–P7 | 2.170 | 1 | 0.822 | 1.11 | 1.06 |
| P1–P8 | 2.173 | 1 | 0.816 | 1.11 | 1.06 |
| P6–P7 | 2.173 | 1 | 0.820 | 1.11 | 1.06 |
| P4–P5 | 2.175 | 1 | 0.821 | 1.09 | 1.09 |
| P2–P3 | 2.176 | 1 | 0.821 | 1.09 | 1.09 |
| P3–P6 | 2.177 | 1 | 0.816 | 1.09 | 1.09 |
| Po18–P6 | 2.801 | 1 | 0.360 | 1.43 | 1.37 |
| Po24–P4 | 2.801 | 1 | 0.349 | 1.40 | 1.40 |
| Po21–P7 | 2.822 | 1 | 0.347 | 1.44 | 1.38 |
| Po3–P1 | 2.830 | 1 | 0.345 | 1.44 | 1.39 |
| Po24–P3 | 2.845 | 1 | 0.322 | 1.42 | 1.42 |
| Po6–P1 | 2.868 | 1 | 0.323 | 1.43 | 1.43 |
| Po6–P2 | 2.881 | 1 | 0.317 | 1.44 | 1.44 |
| Po9–P3 | 2.885 | 1 | 0.315 | 1.44 | 1.44 |
| Po16–P6 | 2.895 | 1 | 0.306 | 1.45 | 1.45 |
| Po18–P5 | 2.902 | 1 | 0.302 | 1.45 | 1.45 |
| Po4–P2 | 2.911 | 1 | 0.301 | 1.46 | 1.46 |
| Po15–P5 | 2.913 | 1 | 0.304 | 1.49 | 1.43 |
| Po10–P4 | 2.989 | 1 | 0.260 | 1.49 | 1.49 |
| Po22–P8 | 3.018 | 1 | 0.255 | 1.54 | 1.48 |
| Po11–Po12 | 3.033 | 1 | 0.321 | 1.55 | 1.49 |
| Po19–Po8 | 3.076 | 1 | 0.302 | 1.54 | 1.54 |
| Po1–Po20 | 3.085 | 1 | 0.297 | 1.54 | 1.54 |
| Po10–Po5 | 3.086 | 1 | 0.298 | 1.51 | 1.57 |
| Po1–Po13 | 3.172 | 1 | 0.257 | 1.59 | 1.59 |
| Po16–Po23 | 3.180 | 1 | 0.257 | 1.56 | 1.62 |
| Po15–Po3 | 3.181 | 1 | 0.250 | 1.59 | 1.59 |
| Po17–Po5 | 3.186 | 1 | 0.245 | 1.59 | 1.59 |
| Po2–Po7 | 3.192 | 1 | 0.250 | 1.56 | 1.63 |
| Po14–Po2 | 3.199 | 1 | 0.240 | 1.60 | 1.60 |
| Po17–Po22 | 3.204 | 1 | 0.252 | 1.63 | 1.57 |
| Po11–Po4 | 3.205 | 1 | 0.252 | 1.63 | 1.57 |
| Po10–Po22 | 3.208 | 1 | 0.243 | 1.60 | 1.60 |
| Po7–Po9 | 3.220 | 1 | 0.244 | 1.64 | 1.58 |
| Po18–Po6 | 3.229 | 1 | 0.231 | 1.61 | 1.61 |
| Po16–Po4 | 3.234 | 1 | 0.230 | 1.62 | 1.62 |
| Po21–Po9 | 3.235 | 1 | 0.229 | 1.62 | 1.62 |
| Po16–Po4 | 3.241 | 1 | 0.228 | 1.62 | 1.62 |
| Po21–Po9 | 3.242 | 1 | 0.226 | 1.62 | 1.62 |
| Po11–Po23 | 3.243 | 1 | 0.226 | 1.62 | 1.62 |
| Po19–Po7 | 3.243 | 1 | 0.231 | 1.62 | 1.62 |
| Po13–Po2 | 3.245 | 1 | 0.227 | 1.65 | 1.59 |
| Po19–Po7 | 3.245 | 1 | 0.229 | 1.62 | 1.62 |
| Po11–Po23 | 3.246 | 1 | 0.224 | 1.62 | 1.62 |
| Po19–Po21 | 3.257 | 1 | 0.229 | 1.66 | 1.60 |
| Po20–Po8 | 3.257 | 1 | 0.221 | 1.63 | 1.63 |
| Po18–Po6 | 3.265 | 1 | 0.218 | 1.63 | 1.63 |
| Po20–Po8 | 3.265 | 1 | 0.217 | 1.63 | 1.63 |
| Po14–Po2 | 3.277 | 1 | 0.211 | 1.64 | 1.64 |
| Po10–Po22 | 3.293 | 1 | 0.212 | 1.65 | 1.65 |
| Po13–Po3 | 3.295 | 1 | 0.215 | 1.68 | 1.61 |
| Po1–Po15 | 3.299 | 1 | 0.216 | 1.68 | 1.62 |
| Po17–Po5 | 3.299 | 1 | 0.204 | 1.65 | 1.65 |
| Po15–Po3 | 3.304 | 1 | 0.205 | 1.65 | 1.65 |
| Po1–Po13 | 3.308 | 1 | 0.209 | 1.65 | 1.65 |
| Po1–Po14 | 3.322 | 1 | 0.200 | 1.63 | 1.69 |
| Po12–Po22 | 3.348 | 1 | 0.186 | 1.61 | 1.74 |
| Po14–Po19 | 3.465 | 1 | 0.157 | 1.77 | 1.70 |
| Po13–Po8 | 3.498 | 1 | 0.146 | 1.78 | 1.71 |
| Po20–Po7 | 3.583 | 1 | 0.125 | 1.79 | 1.79 |
| Po1–Po17 | 3.642 | 1 | 0.120 | 1.82 | 1.82 |
| Po13–Po5 | 3.664 | 1 | 0.113 | 1.83 | 1.83 |
| Po19–Po23 | 3.695 | 1 | 0.108 | 1.85 | 1.85 |
| Po11–Po7 | 3.765 | 1 | 0.095 | 1.88 | 1.88 |
| Tl4–P8 | 3.219 | 1 | 0.147 | 1.58 | 1.64 |
| Tl2–P7 | 3.271 | 1 | 0.135 | 1.64 | 1.64 |
| Tl2–P8 | 3.288 | 1 | 0.123 | 1.64 | 1.64 |
| Tl4–P7 | 3.398 | 1 | 0.101 | 1.70 | 1.70 |
| Tl5–Po14 | 3.318 | 1 | 0.173 | 1.56 | 1.76 |
| Tl1–Po22 | 3.371 | 1 | 0.148 | 1.62 | 1.75 |
| Tl3–Po8 | 3.387 | 1 | 0.152 | 1.59 | 1.80 |
| Tl7–Po12 | 3.396 | 1 | 0.154 | 1.60 | 1.80 |
| Tl8–Po9 | 3.431 | 1 | 0.145 | 1.61 | 1.82 |
| Tl2–Po4 | 3.440 | 1 | 0.140 | 1.62 | 1.82 |
| Tl8–Po20 | 3.474 | 1 | 0.132 | 1.63 | 1.84 |
| Tl5–Po5 | 3.477 | 1 | 0.126 | 1.67 | 1.81 |
| Tl2–Po12 | 3.478 | 1 | 0.136 | 1.63 | 1.84 |
| Tl1–Po6 | 3.479 | 1 | 0.134 | 1.64 | 1.84 |
| Tl5–Po17 | 3.505 | 1 | 0.123 | 1.65 | 1.86 |
| Tl7–Po16 | 3.515 | 1 | 0.122 | 1.65 | 1.86 |
| Tl3–Po20 | 3.522 | 1 | 0.117 | 1.66 | 1.87 |
| Tl6–Po9 | 3.530 | 1 | 0.118 | 1.66 | 1.87 |
| Tl8–Po8 | 3.537 | 1 | 0.116 | 1.66 | 1.87 |
| Tl3–Po12 | 3.548 | 1 | 0.117 | 1.67 | 1.88 |
| Tl2–Po24 | 3.549 | 1 | 0.119 | 1.67 | 1.88 |
| Tl3–Po5 | 3.551 | 1 | 0.116 | 1.70 | 1.85 |
| Tl1–Po10 | 3.564 | 1 | 0.108 | 1.68 | 1.89 |
| Tl4–Po24 | 3.570 | 1 | 0.116 | 1.68 | 1.89 |
| Tl6–Po2 | 3.571 | 1 | 0.111 | 1.68 | 1.89 |
| Tl1–Po4 | 3.573 | 1 | 0.110 | 1.72 | 1.86 |
| Tl4–Po15 | 3.580 | 1 | 0.108 | 1.68 | 1.90 |
| Tl7–Po24 | 3.583 | 1 | 0.112 | 1.68 | 1.90 |
| Tl8–Po15 | 3.587 | 1 | 0.108 | 1.69 | 1.90 |
| Tl6–Po14 | 3.589 | 1 | 0.106 | 1.69 | 1.90 |
| Tl5–Po11 | 3.611 | 1 | 0.095 | 1.77 | 1.84 |
| Tl6–Po18 | 3.612 | 1 | 0.107 | 1.70 | 1.91 |
| Tl7–Po10 | 3.625 | 1 | 0.105 | 1.70 | 1.92 |
| Tl5–Po23 | 3.651 | 1 | 0.098 | 1.72 | 1.94 |
| Tl4–Po3 | 3.653 | 1 | 0.098 | 1.72 | 1.94 |
| Tl8–Po24 | 3.656 | 1 | 0.099 | 1.72 | 1.94 |
| Tl6–Po15 | 3.701 | 1 | 0.089 | 1.74 | 1.96 |
| Tl1–Po17 | 3.703 | 1 | 0.090 | 1.74 | 1.96 |
| Tl7–Po23 | 3.722 | 1 | 0.089 | 1.75 | 1.97 |
| Tl3–Po23 | 3.725 | 1 | 0.089 | 1.75 | 1.97 |
| Tl8–Po3 | 3.732 | 1 | 0.088 | 1.75 | 1.98 |
| Tl6–Po21 | 3.735 | 1 | 0.085 | 1.76 | 1.98 |
| Tl1–Po16 | 3.737 | 1 | 0.086 | 1.76 | 1.98 |
| Tl5–Po2 | 3.763 | 1 | 0.082 | 1.77 | 1.99 |
| Tl7–Po12 | 3.764 | 1 | 0.086 | 1.77 | 1.99 |
| Tl6–Po3 | 3.799 | 1 | 0.076 | 1.79 | 2.01 |
| Tl2–Po24 | 3.831 | 1 | 0.075 | 1.80 | 2.03 |
| Tl2–Po16 | 3.831 | 1 | 0.074 | 1.80 | 2.03 |
| Tl1–Po18 | 3.833 | 1 | 0.071 | 1.80 | 2.03 |
| Tl3–Po12 | 3.925 | 1 | 0.065 | 1.84 | 2.08 |
| Tl4–Po24 | 3.959 | 1 | 0.061 | 1.86 | 2.10 |
| Tl4–Po21 | 3.983 | 1 | 0.059 | 1.87 | 2.11 |
| Tl6–Po6 | 4.114 | 1 | 0.046 | 1.93 | 2.18 |
| Tl3–Tl7 | 3.414 | 1 | 0.102 | 1.71 | 1.71 |
| Tl2–Tl7 | 3.474 | 1 | 0.096 | 1.74 | 1.74 |
| Tl4–Tl8 | 3.595 | 1 | 0.078 | 1.80 | 1.80 |
| Tl2–Tl4 | 3.687 | 1 | 0.062 | 1.84 | 1.84 |
| Tl1–Tl5 | 3.699 | 1 | 0.064 | 1.85 | 1.85 |
| Tl4–Tl8 | 3.807 | 1 | 0.053 | 1.90 | 1.90 |
| Tl2–Tl7 | 4.049 | 1 | 0.039 | 2.02 | 2.02 |

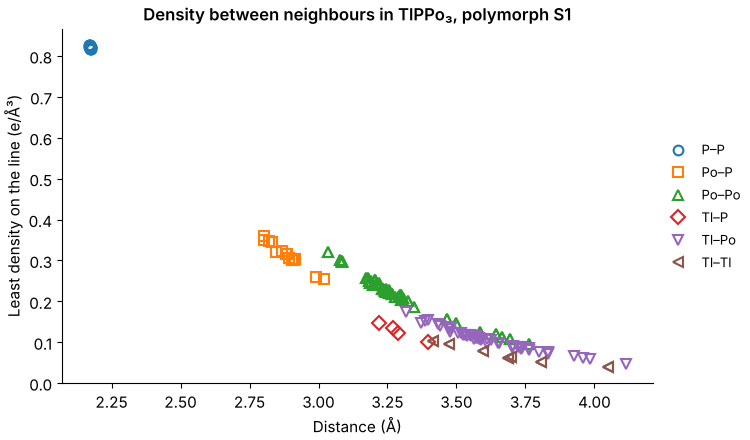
The least electron density on the straight line between each pair of neighbours, against their distance.

This is the density in e/Å³ along the densest contact of each pair of elements, against the share of the way from the first atom to the second.

| Share | P–P, 2.17 Å | Po–P, 2.80 Å | Po–Po, 3.03 Å | Tl–P, 3.22 Å | Tl–Po, 3.32 Å | Tl–Tl, 3.41 Å |
| --- | --- | --- | --- | --- | --- | --- |
| 0.15 | 13.3 | 24.1 | 19.4 | 15 | 13.8 | 12.6 |
| 0.20 | 3.46 | 9.65 | 6.94 | 5.64 | 4.98 | 4.41 |
| 0.25 | 1.38 | 3.64 | 2.5 | 2.11 | 1.82 | 1.6 |
| 0.30 | 0.999 | 1.55 | 1.12 | 0.875 | 0.759 | 0.676 |
| 0.35 | 0.917 | 0.809 | 0.652 | 0.418 | 0.376 | 0.33 |
| 0.40 | 0.874 | 0.517 | 0.451 | 0.234 | 0.228 | 0.183 |
| 0.45 | 0.842 | 0.396 | 0.357 | 0.162 | 0.178 | 0.121 |
| 0.50 | 0.828 | 0.36 | 0.323 | 0.148 | 0.179 | 0.102 |
| 0.55 | 0.836 | 0.379 | 0.336 | 0.172 | 0.221 | 0.119 |
| 0.60 | 0.861 | 0.446 | 0.411 | 0.233 | 0.309 | 0.18 |
| 0.65 | 0.898 | 0.558 | 0.601 | 0.339 | 0.475 | 0.326 |
| 0.70 | 0.978 | 0.7 | 1.08 | 0.495 | 0.808 | 0.675 |
| 0.75 | 1.36 | 0.855 | 2.48 | 0.684 | 1.68 | 1.61 |
| 0.80 | 3.45 | 1.21 | 6.96 | 0.906 | 4.65 | 4.42 |
| 0.85 | 13.3 | 3.98 | 19.4 | 2.03 | 14.8 | 12.6 |

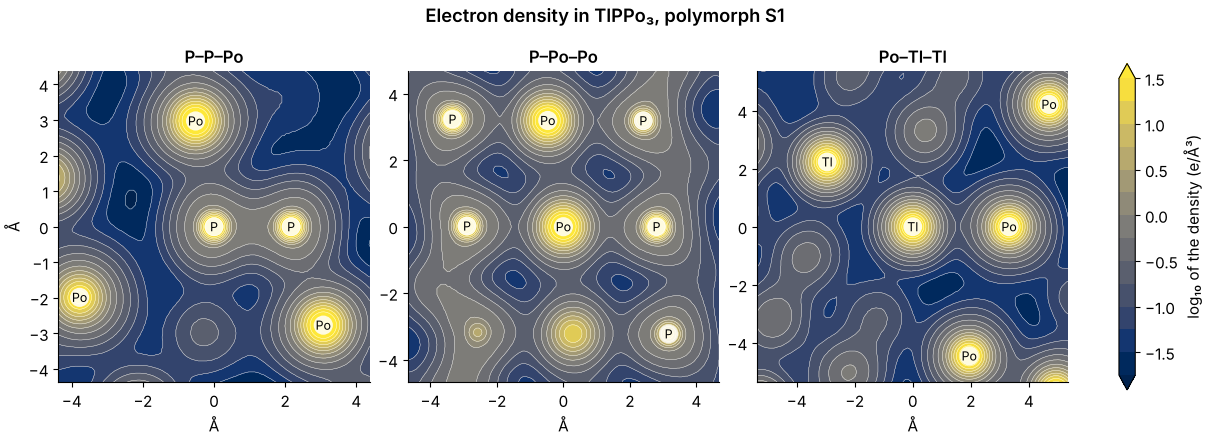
The density of all electrons in planes through P–P–Po, P–Po–Po and Po–Tl–Tl, with contours a quarter of a decade apart. Atoms within 0.35 Å of a plane are labelled.

The electron localisation function, ELF, is near 1 where electrons pair, 0.5 in a uniform gas, and near 0 between closed shells. It was found from the smooth valence orbitals on a grid of 40×84×100 points, so it is only qualitative near a nucleus, and means nothing inside the cores. These are its values along the same lines.

| Share | P–P | Po–P | Po–Po | Tl–P | Tl–Po | Tl–Tl |
| --- | --- | --- | --- | --- | --- | --- |
| 0.25 | 0.66 | 0.30 | 0.39 | 0.27 | 0.29 | 0.33 |
| 0.30 | 0.81 | 0.44 | 0.52 | 0.38 | 0.38 | 0.41 |
| 0.35 | 0.86 | 0.45 | 0.51 | 0.33 | 0.30 | 0.37 |
| 0.40 | 0.89 | 0.38 | 0.52 | 0.22 | 0.22 | 0.28 |
| 0.45 | 0.89 | 0.39 | 0.56 | 0.17 | 0.23 | 0.16 |
| 0.50 | 0.89 | 0.50 | 0.53 | 0.22 | 0.34 | 0.10 |
| 0.55 | 0.88 | 0.66 | 0.46 | 0.44 | 0.53 | 0.15 |
| 0.60 | 0.87 | 0.80 | 0.39 | 0.73 | 0.61 | 0.26 |
| 0.65 | 0.84 | 0.89 | 0.40 | 0.87 | 0.57 | 0.36 |
| 0.70 | 0.78 | 0.92 | 0.45 | 0.91 | 0.58 | 0.41 |
| 0.75 | 0.61 | 0.90 | 0.34 | 0.91 | 0.51 | 0.33 |

| Pair | Mean ELF where the density is least |
| --- | --- |
| P–P | 0.89 |
| Po–P | 0.47 |
| Po–Po | 0.39 |
| Tl–P | 0.16 |
| Tl–Po | 0.15 |
| Tl–Tl | 0.07 |

Its maxima above 0.6 that lie over 0.45 Å from every nucleus mark bonding pairs, lone pairs, or the closed outer shell of an anion or a cation. One this close to a heavy atom can lie inside its core. In a void with almost no density the function is unreliable. Those over 0.5 Å beyond the nearest atom's covalent radius aren't listed. This is the highest beside each site.

| Nearest site | ELF | Fractional position | Distance (Å) | Next nearest | Its distance (Å) |
| --- | --- | --- | --- | --- | --- |
| P7 | 0.95 | 0.225 0.929 0.060 | 0.89 | Tl2 | 2.56 |
| P8 | 0.94 | 0.275 0.202 0.030 | 0.87 | Tl2 | 2.57 |
| P4 | 0.93 | 0.800 0.286 0.970 | 0.80 | Po10 | 2.21 |
| P5 | 0.93 | 0.150 0.417 0.070 | 0.76 | Po18 | 2.14 |
| P1 | 0.93 | 0.650 0.417 0.080 | 0.78 | Po6 | 2.10 |
| P6 | 0.93 | 0.350 0.774 0.960 | 0.83 | Po16 | 2.09 |
| P3 | 0.93 | 0.700 0.917 0.060 | 0.78 | Po24 | 2.07 |
| P2 | 0.92 | 0.850 0.714 0.020 | 0.80 | Po6 | 2.09 |
| Po6 | 0.80 | 0.825 0.595 0.150 | 1.54 | Tl6 | 3.15 |
| Po18 | 0.80 | 0.200 0.548 0.950 | 1.50 | Tl1 | 2.83 |
| Po21 | 0.78 | 0.325 0.940 0.250 | 1.45 | Tl4 | 2.77 |
| Po16 | 0.77 | 0.275 0.702 0.810 | 1.49 | Tl1 | 2.78 |
| Po3 | 0.77 | 0.725 0.452 0.260 | 1.51 | Tl6 | 2.73 |
| Po2 | 0.77 | 0.850 0.607 0.540 | 1.46 | Tl5 | 2.86 |
| Po10 | 0.75 | 0.825 0.452 0.880 | 1.46 | Tl1 | 2.68 |
| Po4 | 0.75 | 0.825 0.702 0.810 | 1.44 | Tl1 | 2.61 |
| Po8 | 0.74 | 0.500 0.083 0.360 | 1.47 | Tl8 | 2.59 |
| Po23 | 0.74 | 0.275 0.762 0.620 | 1.48 | Tl5 | 2.70 |
| Po20 | 0.73 | 0.100 0.083 0.550 | 1.42 | Tl3 | 2.61 |
| Po9 | 0.73 | 0.775 0.726 0.220 | 1.39 | Tl6 | 2.65 |
| Po15 | 0.73 | 0.100 0.214 0.240 | 1.44 | Tl4 | 2.48 |
| Po12 | 0.72 | 0.925 0.155 0.680 | 1.46 | Tl3 | 2.82 |
| Po5 | 0.71 | 0.825 0.524 0.690 | 1.51 | Tl5 | 2.65 |
| Po14 | 0.70 | 0.200 0.560 0.360 | 1.47 | Tl6 | 2.56 |
| Po24 | 0.70 | 0.550 0.071 0.070 | 1.43 | Tl4 | 2.59 |
| Po17 | 0.70 | 0.150 0.298 0.630 | 1.41 | Po1 | 2.99 |
| Po22 | 0.67 | 0.300 0.417 0.900 | 1.40 | Tl1 | 2.45 |
| Po11 | 0.62 | 0.800 0.929 0.590 | 1.38 | Po7 | 3.03 |
| Po19 | 0.62 | 0.475 0.810 0.510 | 1.35 | Po23 | 2.77 |
| Po13 | 0.61 | 0.725 0.274 0.520 | 1.41 | Po8 | 2.89 |
| Po7 | 0.60 | 0.950 0.881 0.510 | 1.37 | Po11 | 2.63 |

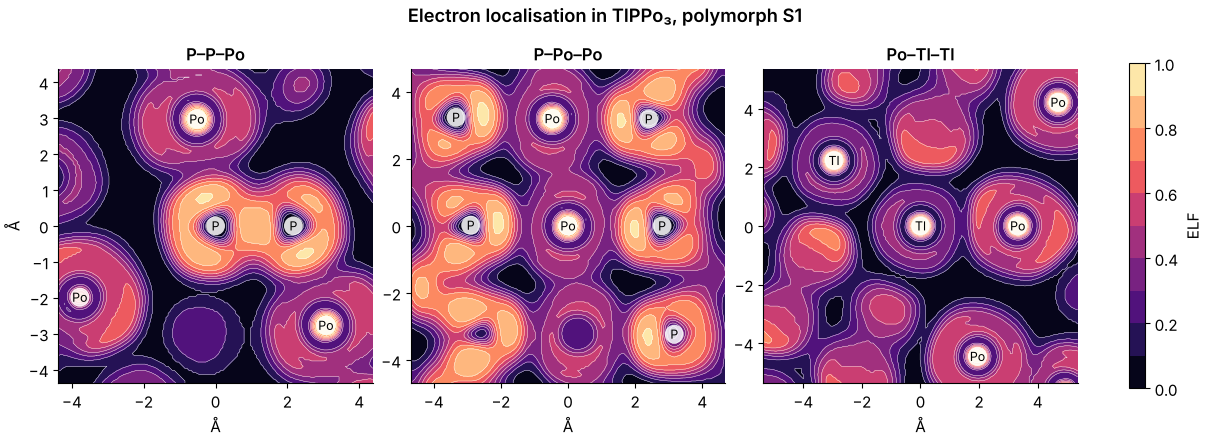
The electron localisation function of the valence electrons in planes through P–P–Po, P–Po–Po and Po–Tl–Tl. Atoms within 0.35 Å of a plane are labelled, and values inside their cores mean nothing. Any specks or ragged edges where the density is low are numerical noise.

VASP averages an electron's electrostatic energy in the smooth density over a small sphere round each nucleus. Between atoms of one element, a lower energy tends to bind the core electrons more tightly. It isn't a core level, which also feels exchange and correlation, and the true shape of the atom's own shells inside its sphere. So calculated core levels can split by more or less. These are VASP's values in eV, with the atoms in order of atomic number.

```
 average (electrostatic) potential at core
       1-136.2444       2-136.1871       3-136.1727       4-136.0835       5-136.1600
       6-136.2032       7-135.9353       8-135.8653       9 -56.7310      10 -56.6149
      11 -56.5369      12 -56.8192      13 -56.5373      14 -56.5620      15 -56.6298
      16 -56.6280      17 -66.5452      18 -66.1813      19 -66.3215      20 -66.3641
      21 -66.0667      22 -66.4534      23 -66.2461      24 -66.1463      25 -66.3252
      26 -66.2747      27 -66.4091      28 -65.7977      29 -66.1576      30 -65.8607
      31 -66.3420      32 -66.2769      33 -65.9880      34 -66.4513      35 -66.4037
      36 -66.0553      37 -66.1952      38 -66.5112      39 -65.8019      40 -65.9755
```

| Site | Energy at the core (eV) | Below the element's mean (eV) | Madelung potential of the Bader charges (V) | Of the nominal charges (V) |
| --- | --- | --- | --- | --- |
| Tl1 | -56.731 | +0.10 | -1.65 | +10.28 |
| Tl2 | -56.615 | -0.02 | -1.75 | +53.48 |
| Tl3 | -56.537 | -0.10 | -2.27 | -57.31 |
| Tl4 | -56.819 | +0.19 | -1.82 | +49.82 |
| Tl5 | -56.537 | -0.10 | -2.13 | -56.26 |
| Tl6 | -56.562 | -0.07 | -2.41 | -4.38 |
| Tl7 | -56.630 | 0.00 | -1.16 | +5.62 |
| Tl8 | -56.628 | 0.00 | -1.35 | -1.57 |
| Po1 | -66.545 | +0.33 | -1.10 | -48.79 |
| Po2 | -66.181 | -0.03 | -0.31 | -47.18 |
| Po3 | -66.322 | +0.11 | -0.14 | +26.15 |
| Po4 | -66.364 | +0.15 | +0.32 | +32.65 |
| Po5 | -66.067 | -0.15 | +1.05 | -34.51 |
| Po6 | -66.453 | +0.24 | -1.12 | +80.45 |
| Po7 | -66.246 | +0.03 | -0.05 | -47.47 |
| Po8 | -66.146 | -0.07 | +0.63 | -44.24 |
| Po9 | -66.325 | +0.11 | -0.11 | +27.63 |
| Po10 | -66.275 | +0.06 | +0.20 | +30.70 |
| Po11 | -66.409 | +0.19 | -0.11 | -38.21 |
| Po12 | -65.798 | -0.42 | +2.25 | -11.33 |
| Po13 | -66.158 | -0.06 | +0.25 | -48.67 |
| Po14 | -65.861 | -0.35 | +1.10 | -46.07 |
| Po15 | -66.342 | +0.13 | +0.21 | +26.98 |
| Po16 | -66.277 | +0.06 | +0.26 | +32.88 |
| Po17 | -65.988 | -0.23 | +1.13 | -35.50 |
| Po18 | -66.451 | +0.24 | -1.07 | +81.07 |
| Po19 | -66.404 | +0.19 | -0.77 | -47.15 |
| Po20 | -66.055 | -0.16 | +0.84 | -46.94 |
| Po21 | -66.195 | -0.02 | -0.05 | +30.72 |
| Po22 | -66.511 | +0.30 | -0.29 | +32.26 |
| Po23 | -65.802 | -0.41 | +1.57 | -37.46 |
| Po24 | -65.975 | -0.24 | +0.91 | +95.68 |
| P1 | -136.244 | +0.14 | -0.12 | +59.08 |
| P2 | -136.187 | +0.08 | +0.06 | +60.66 |
| P3 | -136.173 | +0.07 | -0.19 | +62.35 |
| P4 | -136.083 | -0.02 | -0.26 | +62.89 |
| P5 | -136.160 | +0.05 | -0.15 | +59.41 |
| P6 | -136.203 | +0.10 | -0.01 | +60.25 |
| P7 | -135.935 | -0.17 | +0.12 | +64.82 |
| P8 | -135.865 | -0.24 | +0.32 | +66.42 |

The Madelung potentials are Ewald sums over point charges at the other nuclei. A higher one binds electrons more tightly, but it leaves out the atom's own charge and the shapes of its neighbours, so it need not follow small shifts. Their energy, E = ½ Σ qV, is -0.10 eV per atom with the Bader charges and 31.90 with the nominal ones.

## Powder patterns and thermal motion of polymorph S1

DFT here is VASP in r²SCAN+rVV10.

The potential here is PET-MAD (pet-mad-s v1.6.0), an open one that learned r²SCAN and covers these elements. It has no spin–orbit coupling, and no bar covers that. Po is given a mass of 208.98, and the heat and damage of radioactive decay are left out.

A powder pattern is how a laboratory would recognise the phase. The lines' places follow from the cell by Bragg's law, λ = 2d sin θ, and their strengths from the structure factor F = Σ f·exp(−2π² g·U·g)·exp(2πi g·r), summed over the atoms. Here g is the reciprocal vector of length 1/d, r an atom's place, U its tensor of mean square displacements, and f its scattering strength. For X-rays f starts at the atomic number and falls with sin θ/λ, and for neutrons it's a fixed length, which doesn't grow with the atomic number. Both come from standard tables for neutral, natural atoms. The wavelength is set to λ = 1.5406 Å (copper Kα₁) throughout.

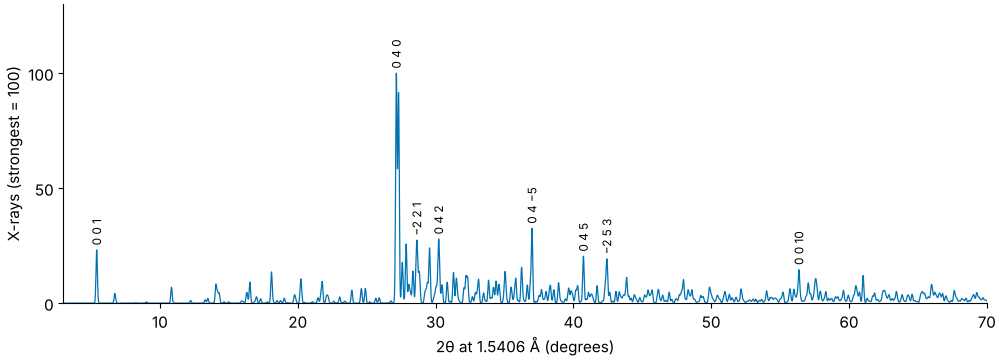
The calculated powder pattern of S1, for X-rays. Lines are given a full width of 0.12°, and some strong peaks are labelled, in the conventional cell of S1, by the reflection that adds the most at their top.

### Polymorph S1

DFT's static cell, in P1, has a = 6.474, b = 13.478 and c = 16.572 Å, with α = 93.3°, β = 98.7° and γ = 102.0°. No thermal expansion could be calculated for it, so that cell is used, and a warm sample's lines would shift.

Its harmonic phonons in PET-MAD aren't all real as interpolated, so no thermal factors are applied, and the lines at high angles are too strong.

#### The strongest X-ray line, worked through

For 0 4 0, d = 3.2817 Å, so 2θ = 27.15° and sin θ/λ = 0.1524 per Å. Each element's sum is over its atoms in the calculated cell of 40, and holds their phases.

| Element | f (electrons) | Sum, real part | Imaginary part |
| --- | --- | --- | --- |
| P | 11.56 | −0.429 | 3.556 |
| Tl | 72.71 | −3.283 | 4.282 |
| Po | 74.90 | −10.301 | 16.676 |

Adding f times each sum gives |F| = 1896.2 electrons. The line's strength is |F|² times the number of equivalent reflections, 2, times the Lorentz and polarisation factor (1 + cos²2θ)/(sin²θ·cos θ) = 33.5.

#### Lines

From 2θ = 3.1° to 70°, 342 distinct reflections reach 1% of the strongest for X-rays. These are the 150 strongest. Reflections that overlap are listed apart.

| h k l | d (Å) | 2θ (°) | Equivalents | X-ray F (electrons) | X-ray strength (strongest = 100) |
| --- | --- | --- | --- | --- | --- |
| 0 0 1 | 16.3101 | 5.41 | 2 | 185.8 | 25.7 |
| 0 1 0 | 13.1269 | 6.73 | 2 | 98.7 | 4.7 |
| 0 0 2 | 8.1550 | 10.84 | 2 | 204.3 | 7.7 |
| 0 2 −1 | 6.2921 | 14.06 | 2 | 284.1 | 8.8 |
| 1 0 0 | 6.2420 | 14.18 | 2 | 216.7 | 5.0 |
| 1 −1 0 | 6.1899 | 14.30 | 2 | 204.8 | 4.4 |
| 0 0 3 | 5.4367 | 16.29 | 2 | 232.5 | 4.3 |
| 0 2 −2 | 5.3589 | 16.53 | 2 | 360.4 | 10.1 |
| 1 1 0 | 5.2101 | 17.00 | 2 | 197.8 | 2.9 |
| 0 2 2 | 4.8983 | 18.10 | 2 | 480.9 | 15.0 |
| 1 0 −3 | 4.4901 | 19.76 | 2 | 246.1 | 3.3 |
| 0 2 −3 | 4.3894 | 20.21 | 2 | 448.9 | 10.4 |
| 0 3 0 | 4.3756 | 20.28 | 2 | 228.7 | 2.7 |
| 1 2 0 | 4.0955 | 21.68 | 2 | 292.6 | 3.8 |
| 0 0 4 | 4.0775 | 21.78 | 2 | 442.7 | 8.7 |
| 1 −3 0 | 4.0230 | 22.08 | 2 | 253.6 | 2.8 |
| 0 3 2 | 3.7163 | 23.93 | 2 | 412.8 | 6.2 |
| 0 2 −4 | 3.6154 | 24.60 | 2 | 293.7 | 3.0 |
| 1 −2 3 | 3.6102 | 24.64 | 2 | 306.8 | 3.2 |
| 1 2 −3 | 3.5712 | 24.91 | 2 | 384.0 | 4.9 |
| 1 1 3 | 3.4681 | 25.67 | 2 | 276.9 | 2.4 |
| 1 2 2 | 3.4364 | 25.91 | 2 | 293.5 | 2.6 |
| 0 4 0 | 3.2817 | 27.15 | 2 | 1896.2 | 100.0 |
| 0 4 −1 | 3.2759 | 27.20 | 2 | 747.9 | 15.5 |
| 0 0 5 | 3.2620 | 27.32 | 2 | 1881.0 | 97.1 |
| −2 1 1 | 3.2318 | 27.58 | 2 | 756.2 | 15.4 |
| 1 −1 4 | 3.2273 | 27.62 | 2 | 434.6 | 5.1 |
| 2 −1 0 | 3.1988 | 27.87 | 2 | 1032.4 | 28.0 |
| 1 0 4 | 3.1781 | 28.05 | 2 | 575.0 | 8.6 |
| 2 0 −1 | 3.1650 | 28.17 | 2 | 363.0 | 3.4 |
| 0 4 −2 | 3.1461 | 28.35 | 2 | 598.5 | 9.1 |
| −2 1 2 | 3.1422 | 28.38 | 2 | 496.0 | 6.2 |
| 2 0 0 | 3.1210 | 28.58 | 2 | 684.6 | 11.7 |
| 1 0 −5 | 3.1136 | 28.65 | 2 | 624.7 | 9.7 |
| −2 2 1 | 3.1118 | 28.66 | 2 | 812.2 | 16.4 |
| 0 1 5 | 3.0999 | 28.78 | 2 | 571.9 | 8.0 |
| 2 −2 0 | 3.0950 | 28.82 | 2 | 385.4 | 3.6 |
| 1 −2 4 | 3.0916 | 28.86 | 2 | 505.4 | 6.2 |
| 2 −1 1 | 3.0538 | 29.22 | 2 | 417.5 | 4.1 |
| −1 1 5 | 3.0448 | 29.31 | 2 | 443.7 | 4.7 |
| 0 2 −5 | 3.0342 | 29.41 | 2 | 612.5 | 8.8 |
| −2 2 2 | 3.0197 | 29.56 | 2 | 1021.2 | 24.2 |
| 1 1 −5 | 3.0146 | 29.61 | 2 | 372.8 | 3.2 |
| 2 0 1 | 2.9745 | 30.02 | 2 | 424.7 | 4.1 |
| 1 1 4 | 2.9668 | 30.10 | 2 | 451.2 | 4.5 |
| −2 1 3 | 2.9574 | 30.20 | 2 | 786.4 | 13.7 |
| 0 4 2 | 2.9521 | 30.25 | 2 | 985.1 | 21.4 |
| 2 1 −1 | 2.9423 | 30.35 | 2 | 339.5 | 2.5 |
| 0 4 −3 | 2.9310 | 30.47 | 2 | 631.8 | 8.7 |
| 2 1 0 | 2.8963 | 30.85 | 2 | 587.5 | 7.3 |
| 2 −3 0 | 2.8551 | 31.30 | 2 | 802.7 | 13.2 |
| −1 2 5 | 2.8376 | 31.50 | 2 | 507.5 | 5.2 |
| 2 −1 2 | 2.8370 | 31.51 | 2 | 533.1 | 5.8 |
| 1 −3 4 | 2.8302 | 31.59 | 2 | 406.9 | 3.3 |
| 1 2 −5 | 2.7893 | 32.06 | 2 | 603.8 | 7.1 |
| −2 3 2 | 2.7772 | 32.21 | 2 | 788.3 | 12.0 |
| 1 −4 3 | 2.7684 | 32.31 | 2 | 411.0 | 3.2 |
| 2 1 −3 | 2.7663 | 32.34 | 2 | 603.1 | 7.0 |
| 0 3 −5 | 2.7384 | 32.67 | 2 | 407.1 | 3.1 |
| −2 1 4 | 2.7226 | 32.87 | 2 | 437.7 | 3.5 |
| 0 4 3 | 2.7020 | 33.13 | 2 | 755.8 | 10.4 |
| 1 2 4 | 2.6744 | 33.48 | 2 | 409.2 | 3.0 |
| 2 2 −1 | 2.6463 | 33.85 | 2 | 798.4 | 11.0 |
| 2 2 −2 | 2.6192 | 34.21 | 2 | 589.7 | 5.9 |
| 2 2 0 | 2.6050 | 34.40 | 2 | 741.8 | 9.2 |
| 2 −1 3 | 2.5925 | 34.57 | 2 | 456.4 | 3.4 |
| 2 1 2 | 2.5893 | 34.61 | 2 | 583.9 | 5.6 |
| 2 −4 0 | 2.5602 | 35.02 | 2 | 552.6 | 4.9 |
| 2 −2 3 | 2.5575 | 35.06 | 2 | 744.1 | 8.9 |
| 2 2 −3 | 2.5298 | 35.45 | 2 | 490.1 | 3.8 |
| 1 −4 4 | 2.5264 | 35.50 | 2 | 521.2 | 4.2 |
| 1 3 −5 | 2.5108 | 35.73 | 2 | 526.8 | 4.3 |
| 2 2 1 | 2.5045 | 35.83 | 2 | 698.8 | 7.5 |
| −2 1 5 | 2.4769 | 36.24 | 2 | 1046.7 | 16.4 |
| 0 4 4 | 2.4492 | 36.66 | 2 | 755.6 | 8.3 |
| 2 −3 3 | 2.4355 | 36.88 | 2 | 717.1 | 7.4 |
| 0 4 −5 | 2.4276 | 37.00 | 2 | 1578.6 | 35.5 |
| 2 2 −4 | 2.3956 | 37.51 | 2 | 419.6 | 2.4 |
| 2 1 −5 | 2.3843 | 37.70 | 2 | 630.4 | 5.4 |
| 1 2 5 | 2.3658 | 38.00 | 2 | 463.9 | 2.9 |
| 2 2 2 | 2.3635 | 38.04 | 2 | 482.6 | 3.1 |
| 2 −1 4 | 2.3516 | 38.24 | 2 | 509.1 | 3.4 |
| 2 3 −1 | 2.3460 | 38.34 | 2 | 769.0 | 7.8 |
| 2 3 −2 | 2.3325 | 38.57 | 2 | 512.0 | 3.4 |
| 2 3 0 | 2.3118 | 38.93 | 2 | 858.0 | 9.4 |
| 2 −5 0 | 2.2701 | 39.67 | 2 | 622.0 | 4.7 |
| 0 2 −7 | 2.2622 | 39.82 | 2 | 576.2 | 4.0 |
| −2 3 5 | 2.2558 | 39.93 | 2 | 550.1 | 3.6 |
| 2 −3 4 | 2.2421 | 40.19 | 2 | 555.7 | 3.7 |
| 2 −5 1 | 2.2354 | 40.31 | 2 | 491.6 | 2.9 |
| 0 4 5 | 2.2142 | 40.72 | 2 | 1241.6 | 17.8 |
| −2 5 2 | 2.2115 | 40.77 | 2 | 777.8 | 7.0 |
| 0 4 −6 | 2.1947 | 41.09 | 2 | 626.5 | 4.4 |
| 2 1 −6 | 2.1832 | 41.32 | 2 | 479.1 | 2.6 |
| 2 −5 2 | 2.1632 | 41.72 | 2 | 662.6 | 4.8 |
| 0 2 7 | 2.1349 | 42.30 | 2 | 843.8 | 7.5 |
| 2 −1 5 | 2.1300 | 42.40 | 2 | 845.8 | 7.5 |
| 2 3 2 | 2.1297 | 42.41 | 2 | 544.7 | 3.1 |
| −2 5 3 | 2.1275 | 42.46 | 2 | 1071.1 | 12.1 |
| 2 −2 5 | 2.1186 | 42.64 | 2 | 698.1 | 5.1 |
| 0 6 −3 | 2.0974 | 43.09 | 2 | 653.5 | 4.3 |
| 2 0 5 | 2.0868 | 43.32 | 2 | 726.3 | 5.3 |
| 2 −5 3 | 2.0636 | 43.84 | 2 | 651.4 | 4.1 |
| 2 3 −5 | 2.0618 | 43.88 | 2 | 921.5 | 8.3 |
| 2 −3 5 | 2.0550 | 44.03 | 2 | 579.1 | 3.2 |
| −2 5 4 | 2.0205 | 44.82 | 2 | 515.4 | 2.5 |
| 2 3 3 | 2.0062 | 45.16 | 2 | 581.1 | 3.1 |
| 2 1 −7 | 1.9951 | 45.42 | 2 | 729.5 | 4.8 |
| −2 2 7 | 1.9826 | 45.73 | 2 | 617.6 | 3.4 |
| −2 6 2 | 1.9639 | 46.19 | 2 | 775.9 | 5.2 |
| 2 −4 5 | 1.9522 | 46.48 | 2 | 640.3 | 3.5 |
| 2 3 −6 | 1.9337 | 46.95 | 2 | 716.4 | 4.3 |
| 1 6 −3 | 1.9058 | 47.68 | 2 | 619.4 | 3.1 |
| −2 3 7 | 1.8943 | 47.99 | 2 | 1029.5 | 8.4 |
| 2 2 5 | 1.8801 | 48.37 | 2 | 598.2 | 2.8 |
| 2 3 4 | 1.8767 | 48.47 | 2 | 585.6 | 2.7 |
| 2 −6 3 | 1.8720 | 48.60 | 2 | 875.2 | 5.9 |
| −2 1 8 | 1.8494 | 49.23 | 2 | 588.5 | 2.6 |
| 2 −5 5 | 1.8270 | 49.87 | 2 | 813.0 | 4.8 |
| 0 4 7 | 1.8226 | 50.00 | 2 | 625.8 | 2.8 |
| 0 2 −9 | 1.7895 | 50.99 | 2 | 622.5 | 2.7 |
| −2 7 2 | 1.7523 | 52.16 | 2 | 935.8 | 5.8 |
| 2 −7 3 | 1.6964 | 54.01 | 2 | 830.2 | 4.2 |
| −2 5 7 | 1.6619 | 55.23 | 2 | 734.7 | 3.1 |
| 2 6 −2 | 1.6494 | 55.68 | 2 | 779.0 | 3.4 |
| 0 8 −1 | 1.6477 | 55.74 | 2 | 720.9 | 2.9 |
| 0 8 0 | 1.6409 | 56.00 | 2 | 956.5 | 5.1 |
| 0 0 10 | 1.6310 | 56.37 | 2 | 1548.7 | 13.3 |
| 2 −2 8 | 1.6136 | 57.03 | 2 | 886.3 | 4.2 |
| 0 8 −3 | 1.6123 | 57.08 | 2 | 766.2 | 3.2 |
| −4 1 1 | 1.6087 | 57.22 | 2 | 864.5 | 4.0 |
| −4 2 3 | 1.6007 | 57.53 | 2 | 867.2 | 4.0 |
| 4 −2 0 | 1.5994 | 57.58 | 2 | 912.1 | 4.4 |
| −4 3 2 | 1.5967 | 57.69 | 2 | 781.2 | 3.2 |
| 0 8 2 | 1.5808 | 58.32 | 2 | 838.9 | 3.6 |
| −2 5 8 | 1.5502 | 59.59 | 2 | 712.2 | 2.5 |
| −2 1 10 | 1.5500 | 59.60 | 2 | 736.3 | 2.6 |
| 0 8 3 | 1.5325 | 60.35 | 2 | 759.4 | 2.7 |
| −4 2 5 | 1.5295 | 60.48 | 2 | 753.8 | 2.7 |
| 0 8 −5 | 1.5230 | 60.76 | 2 | 979.4 | 4.5 |
| 0 4 −10 | 1.5171 | 61.03 | 2 | 1547.2 | 11.1 |
| 2 6 3 | 1.4989 | 61.85 | 2 | 877.6 | 3.5 |
| 2 2 8 | 1.4834 | 62.57 | 2 | 764.7 | 2.6 |
| 2 3 −10 | 1.4566 | 63.85 | 2 | 904.2 | 3.4 |
| −2 7 7 | 1.4259 | 65.40 | 2 | 790.8 | 2.5 |
| 2 −6 8 | 1.4151 | 65.96 | 2 | 941.6 | 3.5 |
| 0 8 5 | 1.4147 | 65.98 | 2 | 863.7 | 2.9 |
| −4 6 3 | 1.4137 | 66.03 | 2 | 886.7 | 3.1 |
| 0 4 10 | 1.4099 | 66.23 | 2 | 986.3 | 3.8 |
| 4 −1 4 | 1.4079 | 66.34 | 2 | 845.0 | 2.8 |

### Limits

Texture, absorption, anomalous scattering and diffuse scattering are left out. The peaks' angles have no error bar, since PET-MAD's relaxed structure is too far from DFT's for their lines to be compared. No thermal factors or expansion could be calculated for S1, since too many of its interpolated phonons in PET-MAD are imaginary. No neutron scattering length is tabulated for Po in pymatgen, so there is no neutron pattern.

## Optical properties of TlPPo3 in polymorph S1

It is one ordered structure, in space group P1.

#### Set-up

The cell has 40 atoms, and these vectors in Å, which fix the axes x, y and z and all fractional coordinates: a₁ = (6.4740, 0.0190, -0.0131); a₂ = (-2.8476, 13.1741, 0.0513); a₃ = (-2.4830, -1.5664, 16.3099). The ground state is that of r²SCAN+rVV10 in VASP, at 600 eV on a 6×3×2 mesh, with 592 valence electrons.

```
       N       E                     dE             d eps       ncg     rms          rms(c)
DAV:   1    -0.190413144496E+04   -0.19041E+04   -0.94440E+00 17712   0.190E+01    0.250E+00
DAV:   2    -0.190392685558E+04    0.20459E+00   -0.29250E+00 20624   0.108E+01    0.205E+00
DAV:   3    -0.190390930050E+04    0.17555E-01   -0.59238E-01 20632   0.529E+00    0.193E+00
DAV:   4    -0.190392256145E+04   -0.13261E-01   -0.17545E-01 20424   0.202E+00    0.152E+00
DAV:   5    -0.190392949616E+04   -0.69347E-02   -0.44779E-02 21328   0.144E+00    0.421E-01
DAV:   6    -0.190392827060E+04    0.12256E-02   -0.17354E-02 20880   0.902E-01    0.131E-01
DAV:   7    -0.190392822862E+04    0.41985E-04   -0.49817E-03 19816   0.575E-01    0.900E-02
DAV:   8    -0.190392825140E+04   -0.22783E-04   -0.15074E-03 20144   0.257E-01    0.576E-02
DAV:   9    -0.190392825788E+04   -0.64797E-05   -0.32097E-04 18400   0.141E-01    0.231E-02
DAV:  10    -0.190392826299E+04   -0.51056E-05   -0.64809E-05 13388   0.497E-02
   1 F= -.19039283E+04 E0= -.19038872E+04  d E =-.820810E-01
```

Its density was then held while many empty bands were found on other meshes. ε₂ is the sum of the squared dipoles of all the vertical transitions at each energy, broadened by Gaussians of 0.2 eV, and ε₁ follows from it by the Kramers–Kronig relation. This treats electrons and holes as independent, so it has no excitons, no local fields and no transitions that need a phonon. These are the optical run's main settings.

```
ENCUT = 600
NBANDS = 678
ISMEAR = 0
SIGMA = 0.2
METAGGA = R2SCAN
LUSE_VDW = True
BPARAM = 11.95
CPARAM = 0.0093
ICHARG = 11
LOPTICS = True
OMEGAMAX = 120
NEDOS = 12001
CSHIFT = 0.01
```

#### Convergence

Bands cross the Fermi level, so there is no gap, and the free electrons screen light with a plasma energy ωp, which their velocities at the Fermi level set. The run has no spin. Magnetic order or a larger cell, which it doesn't allow, could open a gap. A run is complete up to its top band's lowest level, measured from the Fermi level, and VASP rounds the number of bands up to suit its processors.

On the 2×2×2 mesh VASP gives this tensor of ωp², in eV²:

```
 plasma frequency squared (from intraband transitions)
       0.000      -0.000      -0.000
      -0.000       0.000      -0.000
      -0.000      -0.000       0.000
```

On the 3×2×2 mesh VASP gives this tensor of ωp², in eV²:

```
 plasma frequency squared (from intraband transitions)
     121.230       2.749       1.489
       2.749       0.434       0.081
       1.489       0.081       1.419
```

On the 4×2×2 mesh VASP gives this tensor of ωp², in eV²:

```
 plasma frequency squared (from intraband transitions)
       0.264      -0.037      -0.303
      -0.037       0.326      -0.093
      -0.303      -0.093       3.720
```

| Mesh | Distinct points | Bands | Complete to (eV) | ωp² along x (eV²) | Along y | Along z |
| --- | --- | --- | --- | --- | --- | --- |
| 2×2×2 | 8 | 688 | 21.71 | 0.00 | 0.00 | 0.00 |
| 3×2×2 | 8 | 688 | 21.41 | 121.23 | 0.43 | 1.42 |
| 4×2×2 | 12 | 688 | 21.4 | 0.26 | 0.33 | 3.72 |

A metal's sums are rough, so the meshes are averaged. Symmetry cancels the velocity at every point of the 2×2×2 mesh, so its ωp² is left out of the mean, and it takes the others'. The free electrons add −ωp² / (ω (ω + iγ)) to the tensor, with an assumed damping γ of 0.1 eV. VASP's mean ωp² is 21.232 eV², whose root is 4.61 eV. That is rough, and its filling is smeared by 0.2 eV. The calculation of the carriers, which interpolates the bands to a far denser mesh, gave principal plasma energies of 0.732, 1.224 and 6.332 eV. Those are used from here on, along their own axes: 0.732 eV along (0.00, 0.99, 0.17), 1.224 eV along (0.00, -0.17, 0.99) and 6.332 eV along (1.00, 0.00, 0.00).

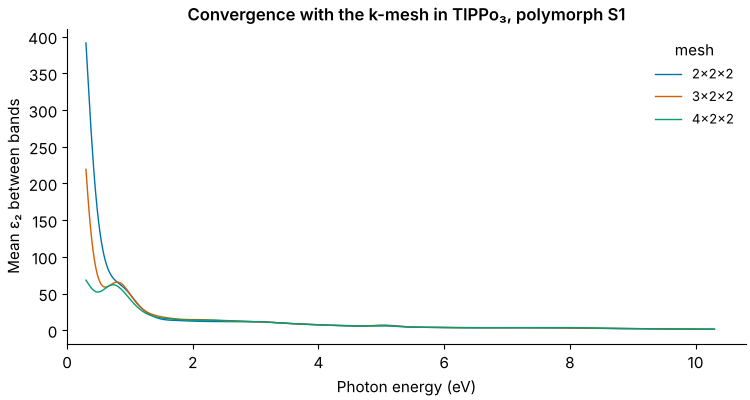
The mean ε₂ of transitions between bands on each k-mesh, as calculated, with no shift and no further smoothing.

#### The spectrum

 These are rows of VASP's imaginary part, every 0.1 eV and then every 0.5, on the 4×2×2 mesh, which has only the transitions between bands.

```
  frequency dependent IMAGINARY DIELECTRIC FUNCTION (independent particle, no local field effects) density-density
     E(ev)      X         Y         Z
    0.100000   25.613350   37.738685   99.313875
    0.200000   39.653120   54.746138  131.106350
    0.300000   40.692247   55.938997  108.127009
    0.400000   34.391771   58.844796   75.287127
    0.500000   26.885363   76.475618   52.736634
    0.600000   21.587771  107.434801   40.465196
    0.700000   18.129777  130.705427   36.016952
    0.800000   14.723325  128.039993   37.682738
    0.900000   11.194181  104.554405   41.718010
    1.000000    8.460194   75.512674   43.371913
    1.100000    6.935105   51.623242   40.643891
    1.200000    6.350243   36.131490   35.380586
    1.300000    6.229861   27.028154   30.468687
    1.400000    6.250679   21.691707   27.195919
    1.500000    6.313664   18.579260   25.387837
    1.600000    6.443491   16.745784   24.219732
    1.700000    6.636153   15.594861   22.863353
    1.800000    6.822329   14.850346   21.287186
    1.900000    7.041633   14.376543   20.079620
    2.000000    7.392262   14.048772   19.572738
    2.100000    7.793352   13.872081   19.548091
    2.200000    8.036494   13.956241   19.533856
    2.300000    8.022355   14.190605   19.228619
    2.400000    7.861616   14.276446   18.679646
    2.500000    7.645635   14.183841   18.079358
    2.600000    7.303652   14.190557   17.469672
    2.700000    6.863550   14.422504   16.754931
    2.800000    6.502396   14.655419   15.904310
    2.900000    6.327390   14.658137   14.997976
    3.000000    6.336794   14.461112   14.181301
    3.100000    6.411461   14.156281   13.486366
    3.200000    6.384146   13.790308   12.719805
    3.300000    6.226537   13.437273   11.758557
    3.400000    6.025944   13.043875   10.798793
    3.500000    5.867316   12.401706   10.079723
    3.600000    5.781604   11.470244    9.573897
    3.700000    5.733070   10.492302    9.112643
    3.800000    5.677143    9.692996    8.629932
    3.900000    5.606306    9.103607    8.156529
    4.000000    5.546065    8.688057    7.703948
    4.100000    5.500088    8.384646    7.280874
    4.200000    5.412609    8.049639    6.941114
    4.300000    5.262240    7.594130    6.695668
    4.400000    5.148964    7.090340    6.457388
    4.500000    5.189153    6.657063    6.167203
    4.600000    5.392483    6.320968    5.879374
    4.700000    5.734401    6.007820    5.658673
    4.800000    6.287882    5.657181    5.488857
    4.900000    7.108340    5.296404    5.318445
    5.000000    7.823392    4.998214    5.110820
    5.100000    7.776195    4.796650    4.855403
    5.200000    6.926406    4.652530    4.586048
    5.300000    5.892211    4.499256    4.337631
    5.400000    5.110894    4.315871    4.102833
    5.500000    4.634007    4.148592    3.891992
    5.600000    4.368413    4.040291    3.741646
    5.700000    4.190521    3.963429    3.637801
    5.800000    4.054473    3.869382    3.532041
    5.900000    3.985205    3.757351    3.416306
    6.000000    3.954028    3.664982    3.316882
    6.100000    3.884369    3.631435    3.243634
    6.200000    3.765947    3.657041    3.197774
    6.300000    3.668995    3.699980    3.194054
    6.400000    3.632546    3.732223    3.226849
    6.500000    3.613142    3.767319    3.259404
    6.600000    3.570172    3.822474    3.265999
    6.700000    3.530685    3.881903    3.260131
    6.800000    3.532185    3.916704    3.271722
    6.900000    3.562420    3.920263    3.304543
    7.000000    3.587255    3.911959    3.343665
    7.100000    3.584613    3.899544    3.383734
    7.200000    3.553603    3.871811    3.425764
    7.300000    3.519828    3.846482    3.465394
    7.400000    3.505264    3.844136    3.488330
    7.500000    3.501780    3.827282    3.488310
    7.600000    3.517512    3.749933    3.475881
    7.700000    3.597360    3.639320    3.450075
    7.800000    3.751984    3.552020    3.412453
    7.900000    3.924063    3.484239    3.382928
    8.000000    4.029026    3.402067    3.363768
    8.100000    3.987754    3.302982    3.326335
    8.200000    3.756812    3.192017    3.231565
    8.300000    3.392624    3.062357    3.073968
    8.400000    3.033142    2.928524    2.900778
    8.500000    2.770144    2.812819    2.759638
    8.600000    2.593402    2.709243    2.657443
    8.700000    2.450171    2.602862    2.579039
    8.800000    2.298306    2.484154    2.512589
    8.900000    2.121444    2.343025    2.455043
    9.000000    1.938384    2.188274    2.407275
    9.100000    1.782151    2.051529    2.362081
    9.200000    1.665076    1.949809    2.303923
    9.300000    1.580739    1.875409    2.230435
    9.400000    1.521646    1.820155    2.159821
    9.500000    1.478481    1.778295    2.106305
    9.600000    1.435538    1.739131    2.060518
    9.700000    1.378785    1.697137    2.004007
    9.800000    1.310492    1.656324    1.928206
    9.900000    1.247970    1.618220    1.834412
   10.000000    1.201699    1.580409    1.735708
   10.100000    1.167529    1.543818    1.654641
   10.200000    1.140292    1.508487    1.599328
   10.300000    1.115389    1.472465    1.551792
   10.500000    1.052940    1.412602    1.425314
   11.000000    0.840390    1.223449    1.180339
   11.500000    0.692770    1.073790    1.024026
   12.000000    0.559786    0.930953    0.949687
   12.500000    0.514825    0.866800    0.839680
   13.000000    0.558251    0.807582    0.804342
   13.500000    0.552712    0.752909    0.731055
   14.000000    0.548318    0.746892    0.732989
   14.500000    0.579665    0.755087    0.777842
   15.000000    0.849360    0.744930    0.794183
   15.500000    0.895464    0.693407    0.781367
   16.000000    0.579874    0.621821    0.711465
   16.500000    0.552912    0.559727    0.550659
   17.000000    0.621265    0.504372    0.419488
   17.500000    0.596936    0.390866    0.348680
   18.000000    0.364326    0.342932    0.309075
   18.500000    0.257783    0.280374    0.269689
   19.000000    0.208488    0.247703    0.245170
   19.500000    0.185567    0.224400    0.220546
   20.000000    0.178724    0.213119    0.218849
   20.500000    0.175031    0.198108    0.210477
   21.000000    0.165919    0.183594    0.202740
```

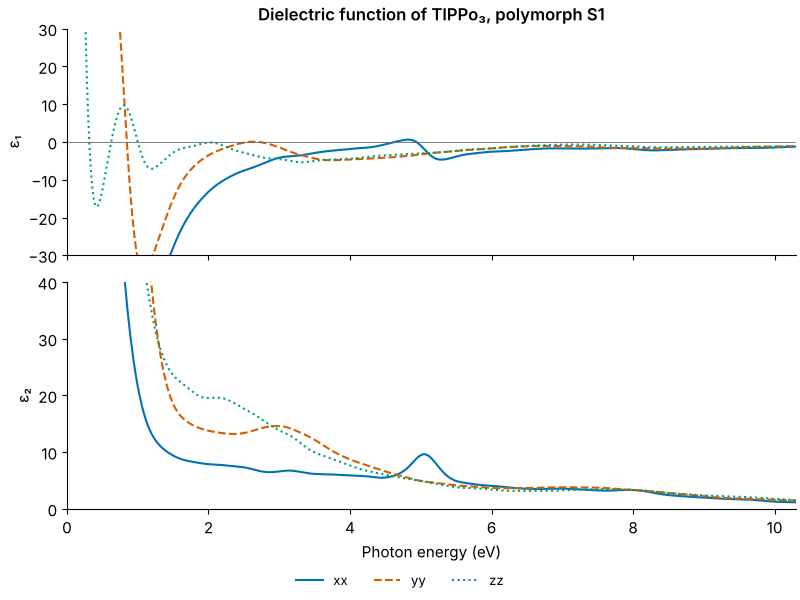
The real (top) and imaginary (bottom) diagonal parts of the dielectric tensor from independent transitions in r²SCAN+rVV10, with the free electrons' term. It is drawn from 0.1 eV, with the scales cut.

The table gives the tensor that results, in the axes above, each value as a mean over 0.02 eV. The complex index is n + ik = √ε, the absorption coefficient is α = 4πk/λ, and the reflectance face on is |(√ε − 1)/(√ε + 1)|². In the table n, k and α are those of the mean of the tensor's diagonal, and R is the mean over its three principal polarisations.

| Energy (eV) | ε₁ xx | ε₁ yy | ε₁ zz | ε₂ xx | ε₂ yy | ε₂ zz | n | k | α (1/µm) | R (%) |
| --- | --- | --- | --- | --- | --- | --- | --- | --- | --- | --- |
| 0.2 | -621.32 | 110.71 | 86.35 | 932.86 | 162.89 | 223.11 | 12.657 | 17.367 | 35.20 | 84.3 |
| 0.3 | -463.22 | 50.55 | 6.84 | 525.45 | 125.90 | 167.95 | 9.206 | 14.833 | 45.10 | 83.1 |
| 0.4 | -364.90 | 39.22 | -16.72 | 288.70 | 87.05 | 108.13 | 6.460 | 12.485 | 50.61 | 81.0 |
| 0.5 | -271.92 | 49.79 | -12.74 | 159.45 | 73.76 | 70.80 | 4.988 | 10.157 | 51.47 | 79.0 |
| 0.6 | -200.12 | 55.57 | -2.52 | 94.91 | 84.38 | 52.50 | 4.609 | 8.382 | 50.97 | 77.8 |
| 0.7 | -150.86 | 42.50 | 6.21 | 61.97 | 102.47 | 46.38 | 4.692 | 7.488 | 53.13 | 77.2 |
| 0.8 | -117.48 | 14.15 | 9.70 | 42.75 | 109.29 | 47.25 | 4.593 | 7.232 | 58.64 | 77.8 |
| 0.9 | -93.33 | -14.35 | 6.75 | 30.09 | 98.01 | 49.32 | 4.147 | 7.130 | 65.04 | 78.8 |
| 1.0 | -74.76 | -30.81 | 0.06 | 21.64 | 75.80 | 47.76 | 3.511 | 6.892 | 69.85 | 79.6 |
| 1.1 | -60.17 | -34.13 | -5.48 | 16.30 | 54.20 | 41.75 | 2.899 | 6.455 | 71.96 | 79.7 |
| 1.2 | -48.77 | -30.67 | -7.11 | 13.14 | 38.80 | 34.50 | 2.442 | 5.900 | 71.76 | 79.0 |
| 1.3 | -40.00 | -25.41 | -6.03 | 11.32 | 28.77 | 29.04 | 2.159 | 5.336 | 70.31 | 77.5 |
| 1.4 | -33.27 | -20.03 | -4.34 | 10.19 | 22.36 | 25.64 | 2.011 | 4.823 | 68.43 | 75.4 |
| 1.5 | -27.98 | -15.18 | -2.85 | 9.39 | 18.54 | 23.59 | 1.961 | 4.380 | 66.58 | 73.0 |
| 1.6 | -23.70 | -11.30 | -1.86 | 8.82 | 16.47 | 22.40 | 1.975 | 4.024 | 65.25 | 70.4 |
| 1.7 | -20.23 | -8.44 | -1.42 | 8.47 | 15.34 | 21.43 | 2.010 | 3.751 | 64.63 | 67.9 |
| 1.8 | -17.43 | -6.36 | -1.03 | 8.23 | 14.62 | 20.42 | 2.044 | 3.528 | 64.37 | 65.5 |
| 1.9 | -15.14 | -4.77 | -0.50 | 8.02 | 14.11 | 19.73 | 2.088 | 3.341 | 64.33 | 63.3 |
| 2.0 | -13.20 | -3.53 | -0.15 | 7.86 | 13.76 | 19.55 | 2.145 | 3.198 | 64.83 | 61.4 |
| 2.1 | -11.60 | -2.58 | -0.31 | 7.78 | 13.53 | 19.60 | 2.195 | 3.106 | 66.11 | 59.9 |
| 2.2 | -10.32 | -1.83 | -0.91 | 7.70 | 13.34 | 19.50 | 2.219 | 3.045 | 67.90 | 58.7 |
| 2.3 | -9.24 | -1.18 | -1.67 | 7.58 | 13.20 | 19.07 | 2.219 | 2.993 | 69.76 | 57.6 |
| 2.4 | -8.32 | -0.61 | -2.34 | 7.45 | 13.20 | 18.39 | 2.213 | 2.942 | 71.55 | 56.6 |
| 2.5 | -7.58 | -0.18 | -2.86 | 7.31 | 13.36 | 17.66 | 2.205 | 2.898 | 73.43 | 55.8 |
| 2.6 | -6.95 | 0.06 | -3.33 | 7.05 | 13.66 | 16.97 | 2.192 | 2.865 | 75.51 | 55.4 |
| 2.7 | -6.25 | 0.03 | -3.82 | 6.72 | 14.04 | 16.23 | 2.171 | 2.839 | 77.70 | 55.0 |
| 2.8 | -5.48 | -0.29 | -4.21 | 6.50 | 14.37 | 15.37 | 2.145 | 2.815 | 79.90 | 54.4 |
| 2.9 | -4.74 | -0.79 | -4.41 | 6.46 | 14.55 | 14.53 | 2.120 | 2.794 | 82.14 | 53.6 |
| 3.0 | -4.18 | -1.43 | -4.55 | 6.58 | 14.58 | 13.84 | 2.093 | 2.787 | 84.74 | 53.0 |
| 3.1 | -3.87 | -2.17 | -4.78 | 6.72 | 14.40 | 13.25 | 2.050 | 2.795 | 87.81 | 52.9 |
| 3.2 | -3.73 | -2.87 | -5.14 | 6.69 | 13.97 | 12.54 | 1.978 | 2.797 | 90.72 | 53.1 |
| 3.3 | -3.55 | -3.43 | -5.36 | 6.49 | 13.43 | 11.60 | 1.894 | 2.775 | 92.80 | 53.2 |
| 3.4 | -3.26 | -3.92 | -5.28 | 6.28 | 12.85 | 10.66 | 1.818 | 2.731 | 94.10 | 52.9 |
| 3.5 | -2.92 | -4.38 | -5.01 | 6.14 | 12.17 | 9.95 | 1.757 | 2.681 | 95.11 | 52.3 |
| 3.6 | -2.62 | -4.70 | -4.80 | 6.09 | 11.38 | 9.46 | 1.704 | 2.635 | 96.15 | 51.7 |
| 3.7 | -2.39 | -4.83 | -4.70 | 6.07 | 10.57 | 9.02 | 1.652 | 2.589 | 97.09 | 51.3 |
| 3.8 | -2.21 | -4.82 | -4.62 | 6.01 | 9.86 | 8.55 | 1.602 | 2.540 | 97.82 | 50.8 |
| 3.9 | -2.03 | -4.74 | -4.53 | 5.94 | 9.24 | 8.09 | 1.558 | 2.489 | 98.39 | 50.4 |
| 4.0 | -1.84 | -4.64 | -4.43 | 5.89 | 8.70 | 7.62 | 1.519 | 2.438 | 98.83 | 49.9 |
| 4.1 | -1.69 | -4.53 | -4.25 | 5.84 | 8.24 | 7.16 | 1.484 | 2.386 | 99.15 | 49.3 |
| 4.2 | -1.56 | -4.44 | -4.02 | 5.76 | 7.81 | 6.79 | 1.454 | 2.335 | 99.41 | 48.7 |
| 4.3 | -1.37 | -4.37 | -3.83 | 5.62 | 7.40 | 6.53 | 1.426 | 2.285 | 99.60 | 48.1 |
| 4.4 | -1.05 | -4.29 | -3.70 | 5.49 | 6.99 | 6.28 | 1.401 | 2.231 | 99.49 | 47.3 |
| 4.5 | -0.61 | -4.17 | -3.59 | 5.51 | 6.58 | 6.00 | 1.389 | 2.172 | 99.06 | 46.3 |
| 4.6 | -0.14 | -4.03 | -3.45 | 5.75 | 6.21 | 5.74 | 1.394 | 2.117 | 98.68 | 45.6 |
| 4.7 | 0.30 | -3.89 | -3.32 | 6.23 | 5.86 | 5.52 | 1.415 | 2.075 | 98.82 | 45.2 |
| 4.8 | 0.59 | -3.73 | -3.21 | 7.07 | 5.52 | 5.30 | 1.451 | 2.055 | 99.98 | 45.3 |
| 4.9 | 0.34 | -3.54 | -3.11 | 8.34 | 5.19 | 5.09 | 1.491 | 2.080 | 103.30 | 46.2 |
| 5.0 | -0.96 | -3.29 | -3.01 | 9.45 | 4.91 | 4.89 | 1.489 | 2.154 | 109.15 | 47.4 |
| 5.1 | -2.90 | -3.04 | -2.93 | 9.42 | 4.71 | 4.69 | 1.410 | 2.224 | 114.98 | 48.7 |
| 5.2 | -4.31 | -2.85 | -2.85 | 8.19 | 4.58 | 4.45 | 1.285 | 2.233 | 117.71 | 49.6 |
| 5.3 | -4.68 | -2.71 | -2.72 | 6.68 | 4.44 | 4.21 | 1.173 | 2.179 | 117.04 | 50.0 |
| 5.4 | -4.37 | -2.57 | -2.56 | 5.54 | 4.27 | 3.98 | 1.099 | 2.091 | 114.47 | 49.4 |
| 5.5 | -3.85 | -2.39 | -2.34 | 4.90 | 4.12 | 3.79 | 1.067 | 2.000 | 111.50 | 48.0 |
| 5.6 | -3.42 | -2.20 | -2.13 | 4.60 | 4.03 | 3.69 | 1.065 | 1.928 | 109.45 | 46.3 |
| 5.7 | -3.15 | -2.07 | -1.97 | 4.42 | 3.97 | 3.65 | 1.067 | 1.880 | 108.63 | 45.1 |
| 5.8 | -2.93 | -1.98 | -1.88 | 4.25 | 3.88 | 3.59 | 1.061 | 1.841 | 108.20 | 44.2 |
| 5.9 | -2.72 | -1.86 | -1.80 | 4.12 | 3.76 | 3.50 | 1.054 | 1.800 | 107.63 | 43.3 |
| 6.0 | -2.58 | -1.71 | -1.70 | 4.05 | 3.66 | 3.39 | 1.051 | 1.761 | 107.08 | 42.3 |
| 6.1 | -2.51 | -1.54 | -1.58 | 3.95 | 3.62 | 3.28 | 1.048 | 1.724 | 106.60 | 41.3 |
| 6.2 | -2.42 | -1.40 | -1.43 | 3.80 | 3.62 | 3.19 | 1.048 | 1.687 | 106.02 | 40.3 |
| 6.3 | -2.28 | -1.30 | -1.27 | 3.67 | 3.63 | 3.15 | 1.055 | 1.652 | 105.47 | 39.2 |
| 6.4 | -2.13 | -1.22 | -1.14 | 3.58 | 3.64 | 3.16 | 1.066 | 1.623 | 105.27 | 38.2 |
| 6.5 | -2.01 | -1.15 | -1.05 | 3.53 | 3.64 | 3.17 | 1.077 | 1.600 | 105.41 | 37.3 |
| 6.6 | -1.89 | -1.08 | -0.98 | 3.49 | 3.67 | 3.16 | 1.089 | 1.581 | 105.73 | 36.5 |
| 6.7 | -1.77 | -1.04 | -0.90 | 3.49 | 3.72 | 3.16 | 1.103 | 1.567 | 106.39 | 35.9 |
| 6.8 | -1.71 | -1.05 | -0.82 | 3.52 | 3.76 | 3.16 | 1.116 | 1.561 | 107.56 | 35.4 |
| 6.9 | -1.69 | -1.07 | -0.75 | 3.55 | 3.78 | 3.19 | 1.124 | 1.560 | 109.07 | 35.2 |
| 7.0 | -1.71 | -1.09 | -0.69 | 3.54 | 3.78 | 3.24 | 1.128 | 1.561 | 110.76 | 35.2 |
| 7.1 | -1.74 | -1.12 | -0.67 | 3.50 | 3.78 | 3.30 | 1.127 | 1.565 | 112.62 | 35.4 |
| 7.2 | -1.76 | -1.16 | -0.68 | 3.44 | 3.78 | 3.35 | 1.123 | 1.569 | 114.47 | 35.6 |
| 7.3 | -1.76 | -1.20 | -0.70 | 3.37 | 3.77 | 3.38 | 1.116 | 1.570 | 116.18 | 35.8 |
| 7.4 | -1.74 | -1.26 | -0.74 | 3.30 | 3.77 | 3.42 | 1.110 | 1.574 | 118.04 | 36.1 |
| 7.5 | -1.71 | -1.35 | -0.79 | 3.24 | 3.75 | 3.44 | 1.100 | 1.580 | 120.07 | 36.4 |
| 7.6 | -1.66 | -1.45 | -0.87 | 3.20 | 3.67 | 3.46 | 1.087 | 1.584 | 121.98 | 36.8 |
| 7.7 | -1.61 | -1.52 | -0.95 | 3.21 | 3.57 | 3.43 | 1.074 | 1.586 | 123.74 | 37.1 |
| 7.8 | -1.62 | -1.56 | -1.02 | 3.27 | 3.47 | 3.38 | 1.062 | 1.590 | 125.67 | 37.4 |
| 7.9 | -1.71 | -1.59 | -1.07 | 3.32 | 3.39 | 3.34 | 1.048 | 1.599 | 128.02 | 37.9 |
| 8.0 | -1.87 | -1.63 | -1.13 | 3.31 | 3.31 | 3.32 | 1.027 | 1.612 | 130.71 | 38.8 |
| 8.1 | -2.04 | -1.66 | -1.24 | 3.20 | 3.22 | 3.28 | 0.995 | 1.624 | 133.35 | 39.9 |
| 8.2 | -2.17 | -1.70 | -1.36 | 3.02 | 3.12 | 3.18 | 0.954 | 1.628 | 135.34 | 41.1 |
| 8.3 | -2.22 | -1.73 | -1.43 | 2.78 | 3.02 | 3.02 | 0.909 | 1.619 | 136.18 | 42.1 |
| 8.4 | -2.19 | -1.75 | -1.44 | 2.57 | 2.91 | 2.86 | 0.871 | 1.598 | 136.01 | 42.6 |
| 8.5 | -2.12 | -1.76 | -1.41 | 2.41 | 2.80 | 2.74 | 0.842 | 1.573 | 135.49 | 42.7 |
| 8.6 | -2.04 | -1.77 | -1.38 | 2.29 | 2.69 | 2.64 | 0.820 | 1.550 | 135.09 | 42.8 |
| 8.7 | -1.98 | -1.77 | -1.36 | 2.20 | 2.59 | 2.56 | 0.801 | 1.530 | 134.91 | 42.8 |
| 8.8 | -1.93 | -1.77 | -1.33 | 2.12 | 2.49 | 2.49 | 0.782 | 1.513 | 134.97 | 42.9 |
| 8.9 | -1.89 | -1.78 | -1.32 | 2.03 | 2.37 | 2.42 | 0.760 | 1.496 | 134.96 | 43.2 |
| 9.0 | -1.84 | -1.76 | -1.29 | 1.94 | 2.22 | 2.36 | 0.737 | 1.475 | 134.51 | 43.4 |
| 9.1 | -1.78 | -1.71 | -1.27 | 1.87 | 2.09 | 2.30 | 0.719 | 1.450 | 133.75 | 43.4 |
| 9.2 | -1.73 | -1.63 | -1.26 | 1.81 | 1.98 | 2.25 | 0.705 | 1.427 | 133.06 | 43.2 |
| 9.3 | -1.68 | -1.55 | -1.25 | 1.75 | 1.89 | 2.20 | 0.693 | 1.405 | 132.44 | 43.1 |
| 9.4 | -1.63 | -1.47 | -1.24 | 1.70 | 1.82 | 2.15 | 0.683 | 1.384 | 131.87 | 42.8 |
| 9.5 | -1.59 | -1.40 | -1.24 | 1.66 | 1.78 | 2.10 | 0.676 | 1.367 | 131.61 | 42.5 |
| 9.6 | -1.58 | -1.35 | -1.25 | 1.62 | 1.74 | 2.05 | 0.666 | 1.355 | 131.87 | 42.5 |
| 9.7 | -1.60 | -1.31 | -1.26 | 1.56 | 1.71 | 1.99 | 0.651 | 1.345 | 132.26 | 42.9 |
| 9.8 | -1.59 | -1.27 | -1.26 | 1.45 | 1.67 | 1.92 | 0.631 | 1.331 | 132.19 | 43.4 |
| 9.9 | -1.53 | -1.24 | -1.27 | 1.34 | 1.63 | 1.84 | 0.611 | 1.311 | 131.55 | 43.8 |
| 10.0 | -1.45 | -1.21 | -1.26 | 1.25 | 1.58 | 1.75 | 0.593 | 1.287 | 130.48 | 43.9 |
| 10.1 | -1.37 | -1.17 | -1.23 | 1.20 | 1.53 | 1.66 | 0.580 | 1.261 | 129.14 | 43.7 |
| 10.2 | -1.30 | -1.13 | -1.18 | 1.16 | 1.48 | 1.59 | 0.570 | 1.236 | 127.75 | 43.3 |
| 10.5 | -1.14 | -1.00 | -1.07 | 1.09 | 1.40 | 1.41 | 0.554 | 1.173 | 124.82 | 41.9 |
| 11.0 | -0.96 | -0.89 | -0.84 | 0.91 | 1.25 | 1.20 | 0.519 | 1.081 | 120.55 | 40.8 |
| 11.5 | -0.73 | -0.80 | -0.71 | 0.77 | 1.07 | 1.06 | 0.486 | 0.992 | 115.61 | 39.5 |
| 12.0 | -0.50 | -0.58 | -0.54 | 0.74 | 0.96 | 0.96 | 0.500 | 0.889 | 108.07 | 34.4 |
| 12.5 | -0.45 | -0.47 | -0.40 | 0.68 | 0.88 | 0.85 | 0.488 | 0.822 | 104.20 | 32.7 |
| 13.0 | -0.26 | -0.37 | -0.30 | 0.61 | 0.83 | 0.83 | 0.504 | 0.752 | 99.02 | 28.9 |
| 13.5 | -0.11 | -0.24 | -0.19 | 0.60 | 0.75 | 0.74 | 0.518 | 0.670 | 91.64 | 24.7 |
| 14.0 | 0.02 | -0.13 | -0.06 | 0.69 | 0.75 | 0.74 | 0.579 | 0.627 | 89.02 | 19.8 |
| 14.5 | -0.06 | -0.12 | 0.01 | 0.64 | 0.77 | 0.79 | 0.582 | 0.629 | 92.39 | 19.8 |
| 15.0 | 0.08 | -0.09 | -0.04 | 0.64 | 0.73 | 0.80 | 0.594 | 0.610 | 92.79 | 18.5 |
| 15.5 | -0.04 | -0.11 | -0.04 | 0.64 | 0.69 | 0.77 | 0.565 | 0.619 | 97.26 | 20.3 |
| 16.0 | 0.06 | -0.07 | -0.14 | 0.52 | 0.60 | 0.71 | 0.531 | 0.573 | 92.95 | 20.4 |
| 16.5 | 0.17 | -0.06 | -0.15 | 0.55 | 0.57 | 0.56 | 0.522 | 0.535 | 89.41 | 20.2 |
| 17.0 | 0.18 | -0.05 | -0.06 | 0.66 | 0.51 | 0.41 | 0.524 | 0.502 | 86.55 | 20.0 |
| 17.5 | -0.05 | -0.01 | 0.03 | 0.68 | 0.39 | 0.35 | 0.483 | 0.491 | 87.02 | 21.3 |
| 18.0 | -0.05 | 0.05 | 0.10 | 0.39 | 0.34 | 0.31 | 0.438 | 0.398 | 72.63 | 21.2 |
| 18.5 | 0.05 | 0.12 | 0.16 | 0.27 | 0.28 | 0.27 | 0.452 | 0.304 | 57.04 | 18.1 |
| 19.0 | 0.16 | 0.18 | 0.23 | 0.22 | 0.25 | 0.25 | 0.498 | 0.239 | 46.01 | 13.6 |
| 19.5 | 0.24 | 0.24 | 0.28 | 0.20 | 0.23 | 0.22 | 0.543 | 0.198 | 39.21 | 10.3 |
| 20.0 | 0.31 | 0.29 | 0.33 | 0.19 | 0.21 | 0.22 | 0.583 | 0.179 | 36.18 | 8.1 |
| 20.5 | 0.36 | 0.33 | 0.37 | 0.19 | 0.20 | 0.21 | 0.614 | 0.161 | 33.49 | 6.7 |
| 21.0 | 0.39 | 0.37 | 0.39 | 0.19 | 0.18 | 0.20 | 0.637 | 0.149 | 31.80 | 5.7 |

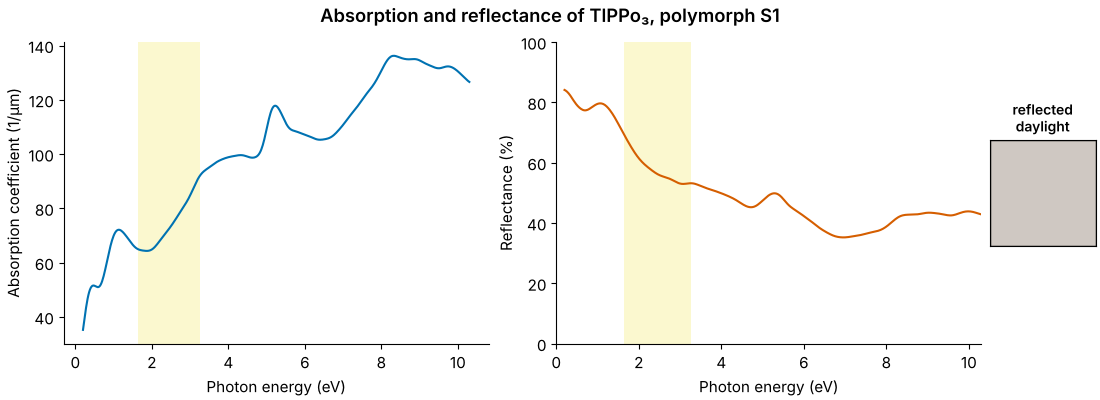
The absorption coefficient of the mean permittivity (left), and the reflectance face on as a mean over polarisations, smoothed by 0.05 eV (middle). Yellow marks the visible range. The square is the colour of reflected daylight.

Reflected daylight has the CIELAB coordinates L* 81, a* 2, b* 4, which is light grey.

#### Energy loss and films

A fast electron loses energy in proportion to −Im(1/ε), which peaks at a plasmon, where ε₁ passes through zero. A peak at which ε₁ stays far from zero comes from transitions between bands, and the main plasmon can lie above the range shown. Local fields, which are left out, move such peaks.

A free-standing film of thickness d passes the share |(1 − r²) e^(iδ) / (1 − r² e^(2iδ))|² of the light, with r = (√ε − 1)/(√ε + 1) and δ = 2π √ε d/λ. The table gives it in %, for the mean permittivity.

| Wavelength (nm) | 5 nm | 20 nm | 50 nm |
| --- | --- | --- | --- |
| 193 | 58.9 | 14.1 | 0.7 |
| 248 | 48.9 | 9.6 | 0.4 |
| 355 | 48.1 | 10.1 | 0.6 |
| 405 | 46.8 | 10.3 | 0.9 |
| 486 | 49.7 | 12.3 | 1.4 |
| 589 | 53.0 | 14.3 | 2.1 |
| 656 | 54.8 | 15.1 | 2.2 |
| 1064 | 42.1 | 7.5 | 0.7 |
| 1550 | 34.3 | 6.1 | 0.8 |
| 2500 | 33.6 | 5.5 | 0.8 |

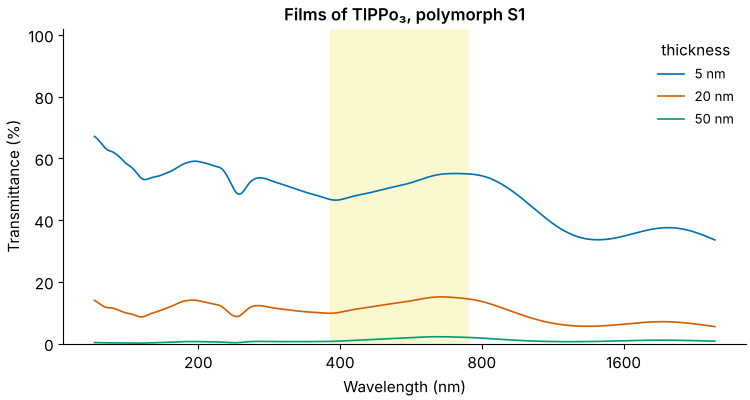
The transmittance of free-standing films of fine grains. Yellow marks the visible range.

#### Error bars

Each value was found again on each mesh alone. Its error bar is their standard deviation. The meshes are close to each other, and all have the same count along a₂ and a₃, so that covers only part of the sampling's error, and not the smearing, the functional or the assumed damping. Every mesh has the carriers' plasma energies, whose own error is left out.

|  | Value | 2×2×2 | 3×2×2 | 4×2×2 | ± |
| --- | --- | --- | --- | --- | --- |
| Plasma edge along x, where ε₁ first rises through zero (eV) | 4.63 | 4.71 | 4.74 | 4.29 | 0.25 |
| Reflectance at 193 nm (%) | 37.9 | 41.5 | 38.7 | 33.7 | 3.9 |
| Reflectance at 450 nm (%) | 54.7 | 57.9 | 55.7 | 49.4 | 4.4 |
| Reflectance at 589 nm (%) | 59.9 | 64.4 | 61.4 | 50.8 | 7.2 |
| Reflectance at 1550 nm (%) | 77.8 | 79.4 | 77.3 | 76.2 | 1.6 |

#### Limits

n, k, α, the loss function and the films use the plain mean of ε, which is rough wherever ε₁ has unlike signs along the axes.





Further known sources of error: the limited number of empty bands.

## Fermi surface and conduction of TlPPo3 (S1)

The bands are VASP's, in r²SCAN, with a Hubbard U where the polymorph has one.

The values are those of state S1, which stands for the polymorph.

The cell, in Å, is the one relaxed in r²SCAN+rVV10, with 40 atoms. Tensors are in its Cartesian frame.

```
    6.4740     0.0190    -0.0131
   -2.8476    13.1741     0.0513
   -2.4830    -1.5664    16.3099
```

The density was found in r²SCAN without spin polarisation or U, in VASP, with plane waves to 500 eV on a 5×3×2 mesh. The levels were then calculated on a 12×6×4 mesh, at 148 distinct points, and BoltzTraP2's Fourier series carried them to a 77×45×33 one. All that took 12405 s on 60 CPUs (Intel Xeon). These are the levels of the 8 bands that come nearest to the Fermi level, in eV from VASP's value of it, at the 120 points where one is nearest.

| k | Band 293 | Band 294 | Band 296 | Band 297 | Band 298 | Band 301 | Band 302 | Band 305 |
| --- | --- | --- | --- | --- | --- | --- | --- | --- |
| (0.417, 0.333, 0) | −0.677 | −0.644 | −0.437 | −0.389 | −0.341 | −0.047 | 0.000 | 0.398 |
| (−0.25, 0.167, 0.25) | −0.112 | 0.000 | 0.693 | 0.834 | 0.926 | 1.246 | 1.324 | 1.434 |
| (−0.333, 0.333, 0) | −0.386 | −0.325 | −0.052 | 0.001 | 0.067 | 0.538 | 0.695 | 1.023 |
| (0.333, −0.333, 0.25) | −0.354 | −0.300 | −0.033 | 0.001 | 0.064 | 0.541 | 0.712 | 0.951 |
| (−0.333, −0.167, 0.25) | −0.297 | −0.232 | −0.058 | −0.001 | 0.227 | 0.565 | 0.610 | 1.042 |
| (0.333, 0, 0.5) | −0.314 | −0.135 | −0.020 | −0.001 | 0.089 | 0.569 | 0.745 | 0.863 |
| (0.417, 0.333, 0.5) | −0.605 | −0.545 | −0.383 | −0.349 | −0.301 | −0.001 | 0.084 | 0.373 |
| (0.167, 0.167, 0) | −0.154 | 0.002 | 0.882 | 1.029 | 1.071 | 1.448 | 1.519 | 1.686 |
| (−0.333, 0.167, 0) | −0.360 | −0.317 | −0.107 | −0.003 | 0.069 | 0.570 | 0.692 | 1.059 |
| (−0.333, 0, 0.25) | −0.290 | −0.182 | −0.050 | 0.004 | 0.086 | 0.585 | 0.781 | 1.021 |
| (−0.167, 0.333, 0.5) | −0.113 | 0.004 | 0.554 | 0.854 | 1.105 | 1.411 | 1.520 | 1.660 |
| (−0.417, 0, 0.25) | −0.593 | −0.529 | −0.388 | −0.364 | −0.292 | −0.005 | 0.035 | 0.318 |
| (−0.333, 0.5, 0.25) | −0.294 | −0.210 | −0.060 | 0.006 | 0.273 | 0.550 | 0.584 | 0.955 |
| (0.167, −0.167, 0.25) | −0.176 | −0.006 | 0.759 | 1.140 | 1.246 | 1.430 | 1.589 | 1.720 |
| (0.083, 0.167, 0.5) | 0.006 | 0.102 | 0.452 | 1.008 | 1.139 | 1.388 | 1.502 | 1.867 |
| (−0.25, 0, 0.25) | −0.103 | 0.007 | 0.703 | 0.762 | 0.874 | 1.148 | 1.228 | 1.430 |
| (0.167, 0.333, 0.25) | −0.254 | 0.007 | 0.618 | 0.730 | 0.928 | 1.241 | 1.440 | 1.628 |
| (0.333, 0.5, 0.25) | −0.304 | −0.264 | −0.160 | −0.008 | 0.020 | 0.536 | 0.578 | 0.907 |
| (−0.333, 0.167, 0.5) | −0.289 | −0.172 | −0.009 | 0.039 | 0.100 | 0.577 | 0.732 | 1.013 |
| (0.333, 0.333, 0.5) | −0.286 | −0.253 | −0.032 | 0.009 | 0.123 | 0.571 | 0.709 | 0.942 |
| (−0.25, 0.333, 0.5) | −0.135 | −0.010 | 0.565 | 0.679 | 0.811 | 0.996 | 1.077 | 1.357 |
| (−0.417, 0.167, 0.25) | −0.610 | −0.553 | −0.396 | −0.318 | −0.300 | −0.061 | −0.012 | 0.477 |
| (−0.333, −0.333, 0.25) | −0.272 | −0.231 | −0.052 | −0.012 | 0.325 | 0.565 | 0.775 | 0.989 |
| (0.167, 0.5, 0.25) | −0.281 | −0.014 | 0.555 | 0.738 | 0.963 | 1.246 | 1.452 | 1.604 |
| (0.333, −0.167, 0.25) | −0.378 | −0.293 | −0.014 | 0.020 | 0.087 | 0.560 | 0.695 | 1.023 |
| (0.333, 0.167, 0.5) | −0.296 | −0.236 | −0.054 | 0.015 | 0.093 | 0.551 | 0.609 | 0.901 |
| (0.333, 0.5, 0.5) | −0.291 | −0.216 | −0.030 | 0.015 | 0.057 | 0.545 | 0.585 | 0.893 |
| (0.167, 0.167, 0.25) | −0.230 | 0.016 | 0.671 | 0.838 | 0.983 | 1.431 | 1.498 | 1.693 |
| (0.333, 0, 0) | −0.320 | −0.239 | −0.147 | −0.018 | 0.055 | 0.552 | 0.734 | 0.980 |
| (0.333, 0.333, 0) | −0.337 | −0.261 | −0.023 | 0.018 | 0.066 | 0.550 | 0.758 | 0.935 |
| (0.167, 0, 0.25) | −0.183 | 0.018 | 0.830 | 1.099 | 1.165 | 1.430 | 1.522 | 1.717 |
| (0.333, 0.5, 0) | −0.364 | −0.300 | −0.020 | 0.021 | 0.062 | 0.518 | 0.571 | 0.968 |
| (−0.333, 0.167, 0.25) | −0.307 | −0.146 | −0.042 | −0.020 | 0.042 | 0.585 | 0.772 | 1.101 |
| (0.417, 0, 0.5) | −0.580 | −0.455 | −0.372 | −0.345 | −0.279 | −0.020 | 0.049 | 0.312 |
| (0.417, 0.167, 0.25) | −0.622 | −0.525 | −0.401 | −0.352 | −0.339 | −0.106 | 0.021 | 0.329 |
| (0.417, 0.167, 0.5) | −0.562 | −0.516 | −0.380 | −0.351 | −0.281 | −0.021 | 0.082 | 0.311 |
| (0.333, 0.167, 0) | −0.319 | −0.237 | −0.088 | −0.022 | 0.036 | 0.533 | 0.587 | 0.927 |
| (−0.25, 0.167, 0) | −0.276 | −0.022 | 0.708 | 0.829 | 0.912 | 1.158 | 1.305 | 1.446 |
| (0.5, 0.167, 0.25) | −0.797 | −0.773 | −0.669 | −0.625 | −0.533 | −0.334 | −0.291 | 0.023 |
| (0.333, 0.333, 0.25) | −0.298 | −0.251 | −0.165 | −0.023 | 0.025 | 0.557 | 0.703 | 0.896 |
| (0.167, −0.333, 0.25) | −0.266 | −0.024 | 0.652 | 0.874 | 1.093 | 1.424 | 1.499 | 1.659 |
| (−0.333, 0.333, 0.5) | −0.295 | −0.157 | −0.027 | 0.024 | 0.060 | 0.557 | 0.720 | 0.934 |
| (0.5, 0.333, 0.25) | −0.846 | −0.800 | −0.698 | −0.620 | −0.556 | −0.357 | −0.259 | 0.025 |
| (−0.167, 0.167, 0.5) | −0.026 | 0.076 | 0.584 | 1.142 | 1.234 | 1.496 | 1.549 | 1.703 |
| (−0.333, 0.333, 0.25) | −0.320 | −0.166 | −0.036 | 0.027 | 0.127 | 0.548 | 0.771 | 0.980 |
| (0.417, 0.5, 0.5) | −0.544 | −0.474 | −0.386 | −0.326 | −0.274 | −0.027 | 0.029 | 0.336 |
| (0.167, 0, 0) | −0.165 | 0.028 | 1.016 | 1.119 | 1.275 | 1.500 | 1.564 | 1.718 |
| (0.167, 0.333, 0) | −0.168 | 0.028 | 0.812 | 0.960 | 1.070 | 1.307 | 1.457 | 1.655 |
| (0.333, 0, 0.25) | −0.354 | −0.277 | −0.050 | −0.029 | 0.058 | 0.552 | 0.709 | 0.933 |
| (−0.417, −0.167, 0.25) | −0.672 | −0.554 | −0.429 | −0.349 | −0.308 | −0.029 | 0.082 | 0.341 |
| (0.167, 0, 0.5) | 0.029 | 0.093 | 0.556 | 1.131 | 1.247 | 1.455 | 1.505 | 1.698 |
| (0.167, 0.5, 0.5) | −0.163 | 0.029 | 0.489 | 0.585 | 0.985 | 1.269 | 1.437 | 1.638 |
| (−0.417, −0.333, 0.25) | −0.692 | −0.630 | −0.426 | −0.366 | −0.317 | −0.030 | 0.099 | 0.403 |
| (0.25, 0.5, 0.5) | −0.189 | 0.030 | 0.549 | 0.569 | 0.702 | 0.949 | 1.002 | 1.323 |
| (0.25, 0, 0.5) | −0.031 | 0.052 | 0.565 | 0.693 | 0.772 | 1.105 | 1.166 | 1.367 |
| (0.417, 0.5, 0) | −0.637 | −0.602 | −0.445 | −0.347 | −0.305 | −0.092 | −0.033 | 0.351 |
| (0.25, 0.333, 0) | −0.223 | 0.034 | 0.640 | 0.746 | 0.762 | 0.964 | 1.057 | 1.344 |
| (0.417, 0, 0.25) | −0.592 | −0.537 | −0.396 | −0.370 | −0.341 | −0.079 | 0.034 | 0.331 |
| (0.417, 0.167, 0) | −0.697 | −0.599 | −0.426 | −0.352 | −0.335 | −0.051 | −0.035 | 0.335 |
| (0.333, 0.167, 0.25) | −0.316 | −0.285 | −0.148 | −0.057 | 0.035 | 0.534 | 0.589 | 0.900 |
| (0.5, 0, 0.5) | −0.766 | −0.718 | −0.632 | −0.574 | −0.497 | −0.335 | −0.261 | 0.081 |
| (−0.25, 0.333, 0) | −0.312 | 0.037 | 0.706 | 0.807 | 0.883 | 1.106 | 1.208 | 1.422 |
| (0.417, 0, 0) | −0.626 | −0.530 | −0.420 | −0.373 | −0.321 | −0.134 | −0.038 | 0.334 |
| (−0.167, 0, 0.25) | −0.113 | 0.040 | 0.963 | 1.166 | 1.319 | 1.502 | 1.539 | 1.734 |
| (0.25, −0.167, 0.25) | −0.174 | −0.040 | 0.586 | 0.739 | 0.821 | 1.145 | 1.174 | 1.412 |
| (−0.083, 0.167, 0.5) | 0.040 | 0.090 | 0.485 | 1.161 | 1.236 | 1.517 | 1.632 | 1.921 |
| (0.5, 0, 0.25) | −0.780 | −0.741 | −0.652 | −0.595 | −0.543 | −0.347 | −0.271 | 0.135 |
| (−0.417, 0.333, 0.25) | −0.642 | −0.581 | −0.392 | −0.330 | −0.293 | −0.084 | 0.043 | 0.467 |
| (−0.167, 0.167, 0.25) | −0.108 | 0.044 | 1.014 | 1.194 | 1.308 | 1.532 | 1.572 | 1.724 |
| (0.5, 0, 0) | −0.846 | −0.800 | −0.655 | −0.632 | −0.532 | −0.364 | −0.356 | −0.045 |
| (0, 0.167, 0.5) | 0.047 | 0.110 | 0.439 | 1.123 | 1.229 | 1.444 | 1.586 | 1.852 |
| (0.417, 0.333, 0.25) | −0.608 | −0.565 | −0.439 | −0.357 | −0.324 | −0.117 | 0.048 | 0.405 |
| (0.25, 0.167, 0.5) | −0.113 | 0.048 | 0.503 | 0.640 | 0.724 | 0.982 | 1.039 | 1.360 |
| (0.417, 0.5, 0.25) | −0.601 | −0.541 | −0.406 | −0.376 | −0.271 | −0.086 | 0.049 | 0.354 |
| (0.167, 0.167, 0.5) | −0.051 | 0.067 | 0.488 | 0.706 | 1.130 | 1.425 | 1.477 | 1.672 |
| (−0.417, 0.5, 0.25) | −0.644 | −0.541 | −0.393 | −0.355 | −0.289 | −0.055 | 0.060 | 0.327 |
| (0.5, 0.167, 0) | −0.835 | −0.793 | −0.698 | −0.656 | −0.594 | −0.390 | −0.351 | −0.056 |
| (−0.417, 0.167, 0) | −0.694 | −0.607 | −0.462 | −0.366 | −0.323 | −0.151 | −0.056 | 0.488 |
| (−0.083, 0.333, 0.5) | −0.095 | 0.056 | 0.450 | 0.756 | 1.106 | 1.430 | 1.540 | 1.796 |
| (0.5, 0.167, 0.5) | −0.800 | −0.734 | −0.626 | −0.610 | −0.564 | −0.354 | −0.247 | 0.156 |
| (0.083, −0.333, 0.25) | −0.225 | 0.058 | 0.640 | 0.812 | 1.154 | 1.462 | 1.537 | 1.753 |
| (0.5, 0.333, 0) | −0.824 | −0.795 | −0.688 | −0.660 | −0.620 | −0.387 | −0.313 | −0.059 |
| (0.25, 0, 0.25) | −0.180 | −0.059 | 0.582 | 0.727 | 0.810 | 1.013 | 1.141 | 1.386 |
| (−0.167, 0.167, 0) | −0.172 | 0.060 | 1.010 | 1.175 | 1.298 | 1.513 | 1.612 | 1.718 |
| (0.5, −0.167, 0.25) | −0.835 | −0.785 | −0.680 | −0.662 | −0.571 | −0.368 | −0.327 | 0.311 |
| (0.5, 0.5, 0.5) | −0.781 | −0.776 | −0.630 | −0.586 | −0.453 | −0.305 | −0.266 | 0.071 |
| (−0.417, 0.333, 0.5) | −0.614 | −0.510 | −0.355 | −0.328 | −0.286 | −0.094 | 0.065 | 0.462 |
| (0.083, 0.5, 0.5) | −0.140 | 0.065 | 0.395 | 0.569 | 0.820 | 1.270 | 1.424 | 1.769 |
| (0.083, 0.5, 0.25) | −0.227 | 0.066 | 0.556 | 0.731 | 0.842 | 1.249 | 1.479 | 1.775 |
| (0.167, 0.333, 0.5) | −0.178 | 0.066 | 0.443 | 0.600 | 1.023 | 1.268 | 1.425 | 1.619 |
| (0.083, 0.333, 0) | −0.166 | 0.067 | 0.807 | 1.036 | 1.132 | 1.316 | 1.453 | 1.831 |
| (0.167, 0.5, 0) | −0.209 | 0.069 | 0.798 | 0.930 | 0.996 | 1.325 | 1.470 | 1.677 |
| (−0.25, 0.167, 0.5) | −0.109 | 0.069 | 0.573 | 0.709 | 0.805 | 1.141 | 1.243 | 1.417 |
| (0.25, 0.167, 0) | −0.166 | −0.071 | 0.607 | 0.747 | 0.787 | 1.008 | 1.194 | 1.391 |
| (0.25, 0.5, 0) | −0.286 | 0.071 | 0.581 | 0.697 | 0.789 | 0.996 | 1.146 | 1.354 |
| (0.25, 0.333, 0.5) | −0.209 | 0.072 | 0.484 | 0.670 | 0.753 | 0.936 | 0.979 | 1.288 |
| (0.083, −0.167, 0.25) | −0.206 | 0.073 | 0.756 | 1.176 | 1.293 | 1.547 | 1.641 | 1.911 |
| (0.25, 0, 0) | −0.216 | −0.074 | 0.705 | 0.774 | 0.865 | 1.124 | 1.186 | 1.404 |
| (0.083, 0.167, 0) | −0.127 | 0.074 | 0.974 | 1.045 | 1.155 | 1.461 | 1.588 | 1.838 |
| (0, 0, 0) | −0.075 | 0.117 | 1.018 | 1.190 | 1.353 | 1.657 | 1.769 | 1.928 |
| (0.417, −0.333, 0.25) | −0.692 | −0.612 | −0.447 | −0.376 | −0.343 | −0.111 | 0.076 | 0.477 |
| (0.417, −0.167, 0.25) | −0.651 | −0.590 | −0.446 | −0.370 | −0.339 | −0.113 | 0.077 | 0.478 |
| (−0.167, 0.333, 0) | −0.204 | 0.078 | 0.845 | 1.022 | 1.183 | 1.426 | 1.517 | 1.731 |
| (−0.417, 0.333, 0) | −0.674 | −0.639 | −0.466 | −0.356 | −0.319 | −0.156 | −0.079 | 0.481 |
| (0.083, 0.5, 0) | −0.170 | 0.079 | 0.755 | 0.806 | 1.024 | 1.313 | 1.502 | 1.862 |
| (0.083, 0.333, 0.25) | −0.209 | 0.079 | 0.618 | 0.784 | 1.043 | 1.285 | 1.437 | 1.774 |
| (−0.417, 0.167, 0.5) | −0.582 | −0.480 | −0.355 | −0.340 | −0.286 | −0.106 | 0.082 | 0.468 |
| (0, 0.5, 0.5) | −0.124 | 0.084 | 0.347 | 0.589 | 0.731 | 1.253 | 1.440 | 1.711 |
| (−0.167, −0.167, 0.25) | −0.146 | 0.085 | 0.776 | 0.952 | 1.168 | 1.434 | 1.487 | 1.706 |
| (0.5, −0.333, 0.25) | −0.837 | −0.810 | −0.696 | −0.689 | −0.613 | −0.423 | −0.333 | 0.339 |
| (0.5, 0.5, 0) | −0.828 | −0.740 | −0.666 | −0.625 | −0.552 | −0.387 | −0.289 | −0.087 |
| (−0.083, 0.167, 0.25) | −0.109 | 0.088 | 0.957 | 1.188 | 1.245 | 1.521 | 1.640 | 1.903 |
| (0.083, 0, 0.5) | 0.089 | 0.131 | 0.477 | 1.196 | 1.286 | 1.547 | 1.667 | 1.895 |
| (0, 0.5, 0) | −0.168 | 0.090 | 0.653 | 0.793 | 1.033 | 1.314 | 1.468 | 1.836 |
| (0.25, 0.167, 0.25) | −0.272 | −0.090 | 0.537 | 0.659 | 0.757 | 0.950 | 1.017 | 1.321 |
| (0.083, 0.167, 0.25) | −0.177 | 0.091 | 0.852 | 0.973 | 1.078 | 1.438 | 1.579 | 1.822 |
| (0.083, 0.333, 0.5) | −0.138 | 0.091 | 0.378 | 0.532 | 1.107 | 1.302 | 1.390 | 1.756 |
| (0.5, 0.5, 0.25) | −0.815 | −0.748 | −0.687 | −0.593 | −0.548 | −0.365 | −0.319 | 0.202 |
| (−0.083, 0.333, 0.25) | −0.144 | 0.093 | 0.746 | 0.919 | 1.102 | 1.498 | 1.514 | 1.833 |
| (0.5, 0.333, 0.5) | −0.797 | −0.765 | −0.696 | −0.593 | −0.549 | −0.357 | −0.234 | 0.146 |

For the density VASP printed:

```
       N       E                     dE             d eps       ncg     rms          rms(c)
DAV:   1    -0.192201132901E+04   -0.19220E+04   -0.86033E+00 13590   0.165E+01    0.237E+00
DAV:   2    -0.192205832930E+04   -0.47000E-01   -0.12697E+00 17250   0.836E+00    0.245E+00
DAV:   3    -0.192206653707E+04   -0.82078E-02   -0.16782E-01 16605   0.254E+00    0.205E+00
DAV:   4    -0.192208004605E+04   -0.13509E-01   -0.87622E-02 16800   0.143E+00    0.497E-01
DAV:   5    -0.192207839982E+04    0.16462E-02   -0.18273E-02 16920   0.102E+00    0.225E-01
DAV:   6    -0.192207892554E+04   -0.52572E-03   -0.41807E-03 16605   0.354E-01    0.118E-01
DAV:   7    -0.192207891547E+04    0.10067E-04   -0.74127E-04 12600   0.173E-01    0.373E-02
DAV:   8    -0.192207894747E+04   -0.32002E-04   -0.91805E-05  6720   0.836E-02    0.180E-02
DAV:   9    -0.192207896014E+04   -0.12670E-04   -0.55721E-05  6585   0.588E-02    0.468E-03
DAV:  10    -0.192207896652E+04   -0.63770E-05   -0.36106E-05  6495   0.496E-02
   1 F= -.19220790E+04 E0= -.19220459E+04  d E =-.662299E-01
```

### The Fermi surface

Counting the electrons on the fine mesh at 300 K puts the Fermi level +17 meV from VASP's. The sheets are:

| Band | Share of the zone filled | States per eV and cell | Speed (10⁶ m/s) | Width (eV) |
| --- | --- | --- | --- | --- |
| 293 | 0.977 | 0.773 | 0.35 | 0.96 |
| 294 | 0.580 | 4.27 | 0.28 | 1.04 |
| 295 | 0.387 | 0.561 | 1.1 | 1.77 |
| 296 | 0.354 | 0.547 | 1.2 | 1.73 |
| 297 | 0.337 | 0.548 | 1.1 | 1.91 |
| 298 | 0.310 | 0.631 | 1.0 | 1.97 |
| 299 | 0.240 | 0.484 | 1.3 | 1.99 |
| 300 | 0.220 | 0.487 | 1.3 | 2.01 |
| 301 | 0.192 | 0.553 | 1.1 | 2.08 |
| 302 | 0.162 | 0.556 | 1.1 | 2.12 |
| 303 | 0.135 | 0.634 | 1.0 | 2.09 |
| 304 | 0.090 | 1.07 | 0.62 | 2.05 |
| 305 | 0.015 | 0.393 | 0.62 | 2.02 |

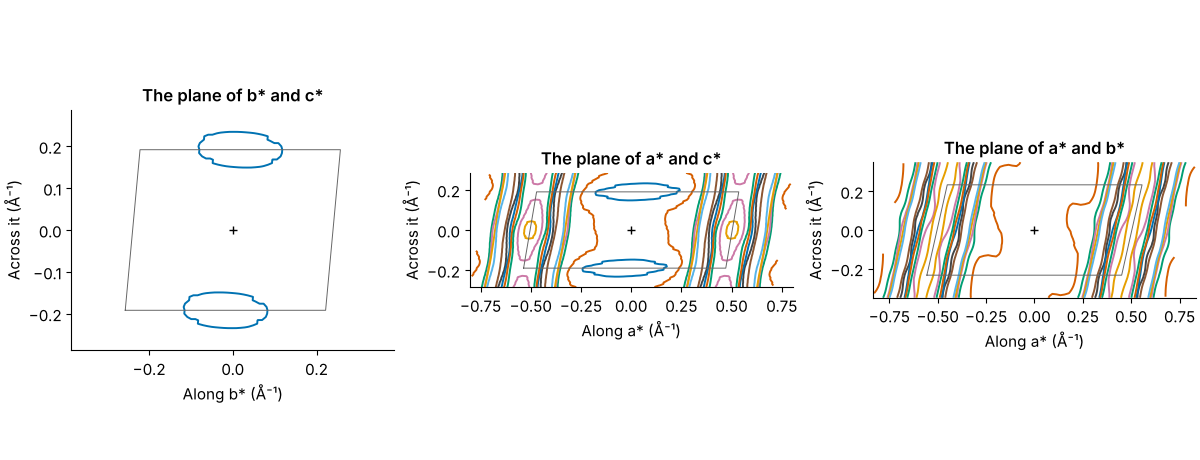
The Fermi surface of TlPPo3 (S1), cut by three planes through Γ, which the cross marks. The grey outline is one cell of the reciprocal lattice, whose a*, b* and c* lie along the Cartesian directions (0.96, 0.21, 0.17), (0.00, 1.00, 0.10) and (0.00, 0.00, 1.00). Colours tell neighbouring bands apart, and repeat.

### Conduction

With one time τ between collisions, σ/τ = e² ∑ vv (−∂f/∂E) over a unit volume. At 300 K, in 10¹⁹ S/(m s), it is:

```
   81.932     0.279    -0.331
    0.279     1.154    -0.335
   -0.331    -0.335     3.006
```

Each principal value gives a plasma energy ħ√(σ/τε₀). With one free path λ instead, σ/λ is the same sum with each term over its speed. In 10¹⁴ S/m² it is:

```
    7.863     0.040    -0.070
    0.040     0.277    -0.089
   -0.070    -0.089     0.689
```

13 bands cross the Fermi level, with 0.29 states per eV and atom and a root mean square speed of 0.81×10⁶ m/s. The unscreened plasma energies along the principal axes are 0.73, 1.2 and 6.3 eV. The product of the resistivity and the free path is 34×10⁻¹⁶ Ω m², the inverse of the mean σ/λ, which is for grains side by side.

| T (K) | Fermi level (meV) | States per eV and atom | σ/τ (S/(m s)) | σ/τ on the coarser mesh | S (μV/K) | S on the coarser mesh |
| --- | --- | --- | --- | --- | --- | --- |
| 300 | +17 | 0.288 | 2.87×10²⁰ | 2.55×10²⁰ | −8.9 | −6.7 |
| 600 | +17 | 0.295 | 2.85×10²⁰ | 2.54×10²⁰ | −17.6 | −12.8 |
| 900 | +23 | 0.296 | 2.82×10²⁰ | 2.53×10²⁰ | −24.6 | −18.8 |

### Limits

The crystal conducts over twenty times better along (1.00, 0.00, 0.00) than across it. A metal so nearly one-dimensional is prone to a distortion or a spin wave that a larger cell would allow. Across that axis band transport hardly applies. Two bands touch within 0.1 eV of the Fermi level. The Fourier series rounds that crossing, which tends to make the density of states too high and the speeds too low. Spin–orbit coupling, which is strong on Tl and Po, may split bands and reshape the sheets. A mesh twice as coarse, on the same density, changes the mean σ/τ by 11%, and a Fourier series smooths the places where bands cross. Spin–orbit coupling is left out. The time between collisions wasn't calculated, since that needs the coupling to phonons, so no resistivity is predicted. One time for all carriers often gives a metal's Seebeck coefficient the wrong sign.
